# Simulated properties of HgXe2F6, polymorph S7

The nominal charges in HgXe2F6 are Hg +2, Xe +2 and F -1. A structure search gave the polymorphs and their orderings their names. “The learned potential” is the interatomic potential of that search. Our DFT code, like VASP, is a plane-wave DFT code. These logs supplement a report on the compound, whose other calculations supply the inputs that aren't derived here.

S7, an ordered state, as relaxed in r²SCAN+rVV10 with no U, in fractional coordinates:
P1; a 4.015, b 4.135, c 59.044, α 91.4, β 91.7, γ 90.1
Hg 0.989 0.267 0.870
Hg 0.308 0.637 0.920
Hg 0.441 0.725 0.734
Hg 0.956 0.239 0.780
Hg 0.474 0.754 0.826
Hg 0.916 0.212 0.689
Xe 0.522 0.625 0.395
Xe 0.045 0.143 0.455
Xe 0.830 0.990 0.975
Xe 0.943 0.070 0.215
Xe 0.468 0.588 0.275
Xe 0.997 0.106 0.335
Xe 0.353 0.516 0.035
Xe 0.881 0.034 0.095
Xe 0.414 0.552 0.155
Xe 0.571 0.661 0.515
Xe 0.094 0.178 0.574
Xe 0.621 0.696 0.635
F 0.511 0.616 0.361
F 0.015 0.116 0.369
F 0.028 0.135 0.420
F 0.532 0.634 0.429
F 0.558 0.653 0.480
F 0.062 0.152 0.489
F 0.928 0.062 0.181
F 0.435 0.562 0.189
F 0.452 0.580 0.241
F 0.958 0.078 0.249
F 0.979 0.097 0.301
F 0.484 0.596 0.309
F 0.342 0.508 0.001
F 0.842 0.014 0.009
F 0.860 0.026 0.061
F 0.364 0.525 0.070
F 0.900 0.043 0.129
F 0.394 0.543 0.121
F 0.914 0.765 0.848
F 0.420 0.262 0.849
F 0.770 0.320 0.902
F 0.285 0.794 0.887
F 0.816 0.961 0.941
F 0.319 0.471 0.951
F 0.518 0.218 0.711
F 0.010 0.720 0.712
F 0.866 0.731 0.757
F 0.368 0.232 0.757
F 0.546 0.246 0.803
F 0.047 0.746 0.803
F 0.079 0.171 0.540
F 0.583 0.670 0.549
F 0.603 0.686 0.601
F 0.107 0.186 0.609
F 0.202 0.204 0.661
F 0.649 0.706 0.669
Hg has 2 to 6 F at 1.98–2.51 Å (uncounted ones from 2.50); Xe has 2 F at 2.01–2.04 Å.
By those neighbours, the Hg polyhedra share corners and edges with one another and form isolated groups and sheets; no two Xe share an anion. All the bonds between cations and anions together form isolated groups and sheets.

A calculation below may use another cell or other axes, or relax the structure again.

## Charges and bonding of HgXe2F6 in polymorph S7

It is one ordered structure, in space group P1.

Bader's analysis divides space at the surfaces across which the electron density has no gradient, so that each nucleus has a basin. The basins were found in the density of all electrons, rebuilt from the projector-augmented waves, with the weights of Yu and Trinkle in critic2. The smooth valence density was then added up in them, since a grid can't resolve the cusps at the nuclei.

The cell has 54 atoms, and these vectors in Å, which fix the axes x, y and z and all fractional coordinates: a₁ = (4.0145, 0.0010, 0.0018); a₂ = (-0.0117, 4.1349, -0.0045); a₃ = (-1.7343, -1.3481, 59.0031). The density is that of r²SCAN+rVV10 in VASP at 600 eV, on a 4×4×1 mesh of k-points, and is tabulated on a grid of 60×60×864 points.

```
       N       E                     dE             d eps       ncg     rms          rms(c)
DAV:   1    -0.725651342159E+03   -0.72565E+03   -0.95948E+00  7436   0.141E+01    0.379E+00
DAV:   2    -0.725452161881E+03    0.19918E+00   -0.10519E+00  8448   0.642E+00    0.192E+00
DAV:   3    -0.725446610366E+03    0.55515E-02   -0.22208E-01  8340   0.188E+00    0.120E+00
DAV:   4    -0.725446232681E+03    0.37768E-03   -0.49591E-02  8464   0.138E+00    0.554E-01
DAV:   5    -0.725445328310E+03    0.90437E-03   -0.34704E-03  8192   0.304E-01    0.230E-01
DAV:   6    -0.725445036910E+03    0.29140E-03   -0.24978E-03  8344   0.262E-01    0.860E-02
DAV:   7    -0.725445124282E+03   -0.87372E-04   -0.23315E-04  7720   0.632E-02    0.416E-02
DAV:   8    -0.725445143549E+03   -0.19267E-04   -0.28318E-05  3944   0.301E-02    0.201E-02
DAV:   9    -0.725445161388E+03   -0.17840E-04   -0.13066E-05  3664   0.276E-02    0.774E-03
DAV:  10    -0.725445161570E+03   -0.18154E-06   -0.90883E-06  3568   0.149E-02
   1 F= -.72544516E+03 E0= -.72544516E+03  d E =-.512969E-29
```

This is critic2's table, with the atoms in order of atomic number. Volumes are in bohr³, each of 0.14818 Å³. The last column has the valence electrons in each basin, and the columns cp, ncp and mult, which label the sites, aren't used. Nor are Pop and Lap, the sums of the whole density and its Laplacian, which the cusps spoil.

```
* Integrated atomic properties
# Integrable properties 1 to 4
# Id   cp   ncp   Name  Z   mult     Volume            Pop             Lap          electrons
  1    1    1      F    9   --   9.94615078E+01  9.57488460E+00 -6.42404034E-01  7.61690708E+00
  2    2    2      F    9   --   9.96060315E+01  9.77808606E+00 -1.08886028E+00  7.61916189E+00
  3    3    3      F    9   --   9.94706241E+01  9.61663437E+00 -1.09073195E+00  7.61677864E+00
  4    4    4      F    9   --   9.96338939E+01  9.64552105E+00 -1.00004519E+00  7.61942440E+00
  5    5    5      F    9   --   9.94581322E+01  9.61899305E+00 -3.52640966E-01  7.61651645E+00
  6    6    6      F    9   --   9.95860668E+01  9.59440379E+00 -2.91444274E-01  7.61914875E+00
  7    7    7      F    9   --   9.94116185E+01  9.61189799E+00 -7.30258230E-01  7.61677811E+00
  8    8    8      F    9   --   9.95599573E+01  9.57902245E+00 -1.81043043E+00  7.61936836E+00
  9    9    9      F    9   --   9.93915580E+01  9.74142967E+00 -2.03078609E-01  7.61681827E+00
  10   10   10     F    9   --   9.95416963E+01  9.55740466E+00  1.53478181E-02  7.61938561E+00
  11   11   11     F    9   --   9.94240940E+01  9.61284499E+00 -1.56898263E-01  7.61684433E+00
  12   12   12     F    9   --   9.95906031E+01  9.77099017E+00 -2.80631179E-01  7.61917868E+00
  13   13   13     F    9   --   9.90193388E+01  9.55728408E+00  1.19446455E-01  7.61201449E+00
  14   14   14     F    9   --   9.95438074E+01  9.61628790E+00 -2.90569991E-01  7.61054833E+00
  15   15   15     F    9   --   9.94395445E+01  9.53280193E+00 -1.01200382E+00  7.61769026E+00
  16   16   16     F    9   --   9.94855343E+01  9.61000114E+00 -3.50987761E-01  7.62043477E+00
  17   17   17     F    9   --   9.95777648E+01  9.59339088E+00 -3.44832524E+00  7.61908994E+00
  18   18   18     F    9   --   9.94032409E+01  9.53152800E+00 -2.67739649E+00  7.61670893E+00
  19   19   19     F    9   --   8.64013750E+01  9.66442285E+00 -6.61054635E-02  7.67221956E+00
  20   20   20     F    9   --   8.75716004E+01  9.62633817E+00 -1.73992724E-01  7.67869660E+00
  21   21   21     F    9   --   9.86825837E+01  9.74189566E+00  1.92619930E-01  7.66444663E+00
  22   22   22     F    9   --   9.58556835E+01  9.61994660E+00 -1.88518579E-01  7.64509170E+00
  23   23   23     F    9   --   9.39718975E+01  9.58897532E+00 -1.35105421E-01  7.61752211E+00
  24   24   24     F    9   --   1.01525534E+02  9.58795178E+00 -5.94606321E-02  7.63311175E+00
  25   25   25     F    9   --   8.92448919E+01  9.67549533E+00 -5.17230112E-01  7.67069931E+00
  26   26   26     F    9   --   8.92368206E+01  9.62093557E+00  4.17009497E-02  7.67694753E+00
  27   27   27     F    9   --   8.90136148E+01  9.68208632E+00  4.71431655E-03  7.67528714E+00
  28   28   28     F    9   --   8.98841626E+01  9.79327529E+00  2.93543152E-01  7.67904901E+00
  29   29   29     F    9   --   8.97474058E+01  9.71159956E+00  2.50215269E-01  7.67901716E+00
  30   30   30     F    9   --   8.91720154E+01  9.63781321E+00  3.35502122E-02  7.67625160E+00
  31   31   31     F    9   --   9.94410831E+01  9.62791231E+00 -2.65730633E-02  7.61778139E+00
  32   32   32     F    9   --   9.96861236E+01  9.72337342E+00  4.69129677E-02  7.61996478E+00
  33   33   33     F    9   --   9.95174159E+01  9.74204557E+00  5.75800623E-02  7.60827078E+00
  34   34   34     F    9   --   1.00013829E+02  9.62892748E+00 -3.13651234E-01  7.61541631E+00
  35   35   35     F    9   --   1.02856550E+02  9.69032170E+00  1.61562104E-02  7.65793276E+00
  36   36   36     F    9   --   9.15417528E+01  9.61488799E+00 -1.91073945E-01  7.61525730E+00
  37   37   37     Xe   54  --   1.97108283E+02  5.08849602E+01  1.83893800E+00  6.76370100E+00
  38   38   38     Xe   54  --   1.97148110E+02  5.07830397E+01  1.43813732E+00  6.76403230E+00
  39   39   39     Xe   54  --   1.94718065E+02  5.03495588E+01  2.34990761E-01  6.75716177E+00
  40   40   40     Xe   54  --   1.97004977E+02  5.07313543E+01  7.96429483E-01  6.76381828E+00
  41   41   41     Xe   54  --   1.97031299E+02  5.09544220E+01  9.49671187E-02  6.76405388E+00
  42   42   42     Xe   54  --   1.97107467E+02  5.10680189E+01  1.18745589E+00  6.76394239E+00
  43   43   43     Xe   54  --   1.97510767E+02  5.13497162E+01  3.34129527E-02  6.76646675E+00
  44   44   44     Xe   54  --   1.96878187E+02  6.02068833E+01  4.66717684E+00  6.76346437E+00
  45   45   45     Xe   54  --   1.97070160E+02  5.99775911E+01  4.87368099E+00  6.76387836E+00
  46   46   46     Xe   54  --   1.97015611E+02  5.05885769E+01  2.88465717E-01  6.76370991E+00
  47   47   47     Xe   54  --   1.97673908E+02  5.04301567E+01  3.78173155E-01  6.76641742E+00
  48   48   48     Xe   54  --   1.97078044E+02  5.07609368E+01 -2.07372624E-02  6.75772812E+00
  49   49   49     Hg   80  --   1.26078703E+02  8.18814748E+01 -2.44318904E-01  1.86700374E+01
  50   50   50     Hg   80  --   1.42910955E+02  7.21869678E+01  5.79258231E-02  1.87308258E+01
  51   51   51     Hg   80  --   1.22094988E+02  7.12859199E+01  1.80413683E-02  1.86481491E+01
  52   52   52     Hg   80  --   1.22029359E+02  7.50074344E+01  6.73296036E-02  1.86447211E+01
  53   53   53     Hg   80  --   1.21288938E+02  7.24700789E+01  2.55900100E-02  1.86451183E+01
  54   54   54     Hg   80  --   1.27795771E+02  8.04814489E+01  2.90971676E-01  1.86870132E+01
------------------------------------------------------------------------------------------------
  Sum                            6.60951294E+03  1.42852015E+03  1.45620738E-11  4.68000000E+02
```

critic2 took 10.0 s, reading the grids included, with 16 threads (AMD EPYC).

The basins hold 468.000 of the cell's 468 valence electrons, and fill 979.43 of its 979.43 Å³. An atom's charge is the valence count that the calculation gives it, less the electrons N in its basin. Its radius is that of a sphere of the basin's volume.

| Site | Atoms | Fractional position | Valence | N | Charge (e) | Volume (Å³) | Radius (Å) |
| --- | --- | --- | --- | --- | --- | --- | --- |
| Hg1 | 1 | 0.989 0.267 0.870 | 20 | 18.670 | +1.330 | 18.68 | 1.65 |
| Hg2 | 1 | 0.308 0.637 0.920 | 20 | 18.731 | +1.269 | 21.18 | 1.72 |
| Hg3 | 1 | 0.441 0.725 0.734 | 20 | 18.648 | +1.352 | 18.09 | 1.63 |
| Hg4 | 1 | 0.956 0.239 0.780 | 20 | 18.645 | +1.355 | 18.08 | 1.63 |
| Hg5 | 1 | 0.474 0.754 0.826 | 20 | 18.645 | +1.355 | 17.97 | 1.62 |
| Hg6 | 1 | 0.916 0.212 0.689 | 20 | 18.687 | +1.313 | 18.94 | 1.65 |
| Xe1 | 1 | 0.522 0.625 0.395 | 8 | 6.764 | +1.236 | 29.21 | 1.91 |
| Xe2 | 1 | 0.045 0.143 0.455 | 8 | 6.764 | +1.236 | 29.21 | 1.91 |
| Xe3 | 1 | 0.830 0.990 0.975 | 8 | 6.757 | +1.243 | 28.85 | 1.90 |
| Xe4 | 1 | 0.943 0.070 0.215 | 8 | 6.764 | +1.236 | 29.19 | 1.91 |
| Xe5 | 1 | 0.468 0.588 0.275 | 8 | 6.764 | +1.236 | 29.20 | 1.91 |
| Xe6 | 1 | 0.997 0.106 0.335 | 8 | 6.764 | +1.236 | 29.21 | 1.91 |
| Xe7 | 1 | 0.353 0.516 0.035 | 8 | 6.766 | +1.234 | 29.27 | 1.91 |
| Xe8 | 1 | 0.881 0.034 0.095 | 8 | 6.763 | +1.237 | 29.17 | 1.91 |
| Xe9 | 1 | 0.414 0.552 0.155 | 8 | 6.764 | +1.236 | 29.20 | 1.91 |
| Xe10 | 1 | 0.571 0.661 0.515 | 8 | 6.764 | +1.236 | 29.19 | 1.91 |
| Xe11 | 1 | 0.094 0.178 0.574 | 8 | 6.766 | +1.234 | 29.29 | 1.91 |
| Xe12 | 1 | 0.621 0.696 0.635 | 8 | 6.758 | +1.242 | 29.20 | 1.91 |
| F1 | 1 | 0.511 0.616 0.361 | 7 | 7.617 | -0.617 | 14.74 | 1.52 |
| F2 | 1 | 0.015 0.116 0.369 | 7 | 7.619 | -0.619 | 14.76 | 1.52 |
| F3 | 1 | 0.028 0.135 0.420 | 7 | 7.617 | -0.617 | 14.74 | 1.52 |
| F4 | 1 | 0.532 0.634 0.429 | 7 | 7.619 | -0.619 | 14.76 | 1.52 |
| F5 | 1 | 0.558 0.653 0.480 | 7 | 7.617 | -0.617 | 14.74 | 1.52 |
| F6 | 1 | 0.062 0.152 0.489 | 7 | 7.619 | -0.619 | 14.76 | 1.52 |
| F7 | 1 | 0.928 0.062 0.181 | 7 | 7.617 | -0.617 | 14.73 | 1.52 |
| F8 | 1 | 0.435 0.562 0.189 | 7 | 7.619 | -0.619 | 14.75 | 1.52 |
| F9 | 1 | 0.452 0.580 0.241 | 7 | 7.617 | -0.617 | 14.73 | 1.52 |
| F10 | 1 | 0.958 0.078 0.249 | 7 | 7.619 | -0.619 | 14.75 | 1.52 |
| F11 | 1 | 0.979 0.097 0.301 | 7 | 7.617 | -0.617 | 14.73 | 1.52 |
| F12 | 1 | 0.484 0.596 0.309 | 7 | 7.619 | -0.619 | 14.76 | 1.52 |
| F13 | 1 | 0.342 0.508 0.001 | 7 | 7.612 | -0.612 | 14.67 | 1.52 |
| F14 | 1 | 0.842 0.014 0.009 | 7 | 7.611 | -0.611 | 14.75 | 1.52 |
| F15 | 1 | 0.860 0.026 0.061 | 7 | 7.618 | -0.618 | 14.74 | 1.52 |
| F16 | 1 | 0.364 0.525 0.070 | 7 | 7.620 | -0.620 | 14.74 | 1.52 |
| F17 | 1 | 0.900 0.043 0.129 | 7 | 7.619 | -0.619 | 14.76 | 1.52 |
| F18 | 1 | 0.394 0.543 0.121 | 7 | 7.617 | -0.617 | 14.73 | 1.52 |
| F19 | 1 | 0.914 0.765 0.848 | 7 | 7.672 | -0.672 | 12.80 | 1.45 |
| F20 | 1 | 0.420 0.262 0.849 | 7 | 7.679 | -0.679 | 12.98 | 1.46 |
| F21 | 1 | 0.770 0.320 0.902 | 7 | 7.664 | -0.664 | 14.62 | 1.52 |
| F22 | 1 | 0.285 0.794 0.887 | 7 | 7.645 | -0.645 | 14.20 | 1.50 |
| F23 | 1 | 0.816 0.962 0.941 | 7 | 7.617 | -0.617 | 13.93 | 1.49 |
| F24 | 1 | 0.319 0.471 0.951 | 7 | 7.633 | -0.633 | 15.04 | 1.53 |
| F25 | 1 | 0.518 0.218 0.711 | 7 | 7.671 | -0.671 | 13.22 | 1.47 |
| F26 | 1 | 0.010 0.720 0.712 | 7 | 7.677 | -0.677 | 13.22 | 1.47 |
| F27 | 1 | 0.866 0.731 0.757 | 7 | 7.675 | -0.675 | 13.19 | 1.47 |
| F28 | 1 | 0.368 0.232 0.757 | 7 | 7.679 | -0.679 | 13.32 | 1.47 |
| F29 | 1 | 0.546 0.246 0.803 | 7 | 7.679 | -0.679 | 13.30 | 1.47 |
| F30 | 1 | 0.047 0.746 0.803 | 7 | 7.676 | -0.676 | 13.21 | 1.47 |
| F31 | 1 | 0.079 0.171 0.540 | 7 | 7.618 | -0.618 | 14.74 | 1.52 |
| F32 | 1 | 0.583 0.670 0.549 | 7 | 7.620 | -0.620 | 14.77 | 1.52 |
| F33 | 1 | 0.603 0.686 0.601 | 7 | 7.608 | -0.608 | 14.75 | 1.52 |
| F34 | 1 | 0.107 0.186 0.609 | 7 | 7.615 | -0.615 | 14.82 | 1.52 |
| F35 | 1 | 0.202 0.204 0.661 | 7 | 7.658 | -0.658 | 15.24 | 1.54 |
| F36 | 1 | 0.649 0.706 0.669 | 7 | 7.615 | -0.615 | 13.57 | 1.48 |

For an error bar the charges were found again in r²SCAN with lighter settings: 500 eV, a 2×2×1 mesh, a grid of 48×50×720 points and no rVV10.

```
* Integrated atomic properties
# Integrable properties 1 to 4
# Id   cp   ncp   Name  Z   mult     Volume            Pop             Lap          electrons
  1    1    1      F    9   --   9.96903147E+01  9.48534378E+00  1.80211061E+00  7.61745463E+00
  2    2    2      F    9   --   9.98007318E+01  9.56866760E+00  8.39765876E-01  7.61954566E+00
  3    3    3      F    9   --   9.97558492E+01  9.54289205E+00  1.26206991E+00  7.61817369E+00
  4    4    4      F    9   --   9.99296878E+01  9.52985215E+00  4.46825085E-01  7.62047119E+00
  5    5    5      F    9   --   9.96523063E+01  9.61060220E+00  1.08769264E-01  7.61654870E+00
  6    6    6      F    9   --   9.97712072E+01  9.67952555E+00 -3.37749412E-01  7.61923719E+00
  7    7    7      F    9   --   9.95931772E+01  9.59662845E+00  1.45682246E-01  7.61685851E+00
  8    8    8      F    9   --   9.97427766E+01  9.79299173E+00  5.78342577E-01  7.61947654E+00
  9    9    9      F    9   --   9.96464461E+01  9.62192643E+00  4.52805574E-01  7.61778460E+00
  10   10   10     F    9   --   9.97766220E+01  9.67418948E+00  8.81961625E-01  7.62044689E+00
  11   11   11     F    9   --   9.96320165E+01  9.63210147E+00  1.01934834E+00  7.61720891E+00
  12   12   12     F    9   --   9.98354230E+01  9.55389072E+00  8.53653760E-01  7.62001433E+00
  13   13   13     F    9   --   9.92245910E+01  9.49310980E+00  1.11631688E+00  7.61296805E+00
  14   14   14     F    9   --   9.98719774E+01  9.47544201E+00  7.19140584E-01  7.61216177E+00
  15   15   15     F    9   --   9.96242766E+01  9.59752203E+00  2.06319169E-01  7.61780942E+00
  16   16   16     F    9   --   9.96591619E+01  9.58007639E+00 -1.60773668E-01  7.62081847E+00
  17   17   17     F    9   --   9.98685388E+01  9.83655868E+00  2.57556532E-02  7.62053398E+00
  18   18   18     F    9   --   9.97116927E+01  1.00045960E+01 -1.41445833E-01  7.61808031E+00
  19   19   19     F    9   --   8.62748097E+01  9.67509458E+00  2.12962088E-01  7.67492129E+00
  20   20   20     F    9   --   8.74798110E+01  9.78016839E+00  4.34549982E-02  7.68233978E+00
  21   21   21     F    9   --   9.85054644E+01  9.90217112E+00 -6.06422227E-01  7.66387059E+00
  22   22   22     F    9   --   9.61377878E+01  9.61771461E+00  6.79671511E-01  7.64677475E+00
  23   23   23     F    9   --   9.39786375E+01  9.87699521E+00  4.35049475E-01  7.61771824E+00
  24   24   24     F    9   --   1.01800510E+02  9.47707582E+00  8.60520927E-01  7.63234723E+00
  25   25   25     F    9   --   8.90995717E+01  1.00212860E+01  6.99743361E-02  7.67246856E+00
  26   26   26     F    9   --   8.91814299E+01  9.65163196E+00 -7.92262040E-01  7.67837095E+00
  27   27   27     F    9   --   8.88133268E+01  9.50766852E+00 -3.81556780E-02  7.67666143E+00
  28   28   28     F    9   --   8.98207468E+01  9.57975307E+00 -1.80117368E-01  7.68076695E+00
  29   29   29     F    9   --   8.97534122E+01  9.68695117E+00 -1.71780972E-01  7.68155003E+00
  30   30   30     F    9   --   8.92245289E+01  9.68344529E+00  2.81029130E-01  7.67911568E+00
  31   31   31     F    9   --   9.97254691E+01  9.60324598E+00 -6.52469021E-02  7.61912282E+00
  32   32   32     F    9   --   9.99768965E+01  9.61547090E+00  1.36012069E-02  7.62159743E+00
  33   33   33     F    9   --   9.97013800E+01  9.56189879E+00  1.09543765E+00  7.60858814E+00
  34   34   34     F    9   --   1.00264936E+02  9.65874202E+00  5.19582612E-01  7.61614175E+00
  35   35   35     F    9   --   1.02785422E+02  9.70342196E+00  3.51144552E-01  7.65684398E+00
  36   36   36     F    9   --   9.19006444E+01  9.72026937E+00  1.41377196E+00  7.61721420E+00
  37   37   37     Xe   54  --   1.96635106E+02  5.38950200E+01 -2.12575002E+00  6.76228446E+00
  38   38   38     Xe   54  --   1.96640911E+02  5.19000887E+01 -1.04115981E+00  6.76243308E+00
  39   39   39     Xe   54  --   1.94260530E+02  5.12140615E+01 -9.78008018E-01  6.75645383E+00
  40   40   40     Xe   54  --   1.96558041E+02  4.94011429E+01 -1.00200441E+00  6.76257369E+00
  41   41   41     Xe   54  --   1.96597116E+02  4.93748381E+01 -9.00311483E-01  6.76241803E+00
  42   42   42     Xe   54  --   1.96641328E+02  5.31444493E+01 -1.97460271E+00  6.76297140E+00
  43   43   43     Xe   54  --   1.96981006E+02  5.20160908E+01 -7.68238257E-01  6.76496882E+00
  44   44   44     Xe   54  --   1.96411277E+02  4.93178445E+01 -3.48620947E-01  6.76186213E+00
  45   45   45     Xe   54  --   1.96589075E+02  4.99621634E+01 -7.13631743E-01  6.76249192E+00
  46   46   46     Xe   54  --   1.96508717E+02  4.97096421E+01 -2.43448307E-01  6.76201786E+00
  47   47   47     Xe   54  --   1.97084581E+02  4.97657615E+01 -5.15334632E-01  6.76466930E+00
  48   48   48     Xe   54  --   1.96513650E+02  5.43184033E+01 -1.69788503E+00  6.75613799E+00
  49   49   49     Hg   80  --   1.26020878E+02  7.15301334E+01 -2.03829695E-02  1.86651043E+01
  50   50   50     Hg   80  --   1.42920990E+02  8.50696812E+01 -1.38339452E+00  1.87295033E+01
  51   51   51     Hg   80  --   1.22282310E+02  8.12703820E+01 -3.38026958E-01  1.86455424E+01
  52   52   52     Hg   80  --   1.22151932E+02  7.87985062E+01  1.76390639E-01  1.86409669E+01
  53   53   53     Hg   80  --   1.21448722E+02  7.17882816E+01  2.93189225E-02  1.86414062E+01
  54   54   54     Hg   80  --   1.27896046E+02  7.87691843E+01 -1.36711282E-01  1.86839696E+01
  55    --   --    ??   --  --   8.36203333E-02  1.23147292E-04  7.91908483E-03  1.23177347E-04
  56    --   --    ??   --  --   7.55264640E-02  1.09773876E-04  3.27689528E-02  1.09824260E-04
------------------------------------------------------------------------------------------------
  Sum                            6.60951294E+03  1.42884483E+03 -4.67471895E-12  4.68000015E+02
```

critic2 took 8.1 s, reading the grids included, with 16 threads (Intel(R) Xeon(R) Processor).

Then they were found with those settings in the hybrid HSE06.

```
       N       E                     dE             d eps       ncg     rms          rms(c)
DAV:   1    -0.162698659778E+03   -0.16270E+03   -0.83632E+00  2408   0.989E+00    0.612E+00
DAV:   2    -0.162814441042E+03   -0.11578E+00   -0.60673E-01  2952   0.307E+00    0.514E+00
DAV:   3    -0.162802365881E+03    0.12075E-01   -0.26783E-02  2736   0.719E-01    0.400E+00
DAV:   4    -0.162795405553E+03    0.69603E-02   -0.82020E-03  2424   0.339E-01    0.300E+00
DAV:   5    -0.162792511295E+03    0.28943E-02   -0.20614E-03  1216   0.195E-01    0.221E+00
DAV:   6    -0.162791058440E+03    0.14529E-02   -0.11584E-03  1128   0.157E-01    0.165E+00
DAV:   7    -0.162790360666E+03    0.69777E-03   -0.87864E-04  1120   0.136E-01    0.121E+00
DAV:   8    -0.162790041315E+03    0.31935E-03   -0.55253E-04  1120   0.120E-01    0.902E-01
DAV:   9    -0.162789906890E+03    0.13442E-03   -0.39580E-04  1120   0.889E-02    0.663E-01
DAV:  10    -0.162789860951E+03    0.45940E-04   -0.23410E-04  1120   0.816E-02    0.492E-01
DAV:  11    -0.162789851186E+03    0.97651E-05   -0.16353E-04  1096   0.592E-02    0.361E-01
DAV:  12    -0.162789858341E+03   -0.71553E-05   -0.97963E-05  1096   0.518E-02    0.268E-01
DAV:  13    -0.162789869804E+03   -0.11462E-04   -0.66692E-05  1088   0.394E-02    0.196E-01
DAV:  14    -0.162789881145E+03   -0.11342E-04   -0.41846E-05  1072   0.326E-02
   1 F= -.16278988E+03 E0= -.16278988E+03  d E =-.380858E-73
```

```
* Integrated atomic properties
# Integrable properties 1 to 4
# Id   cp   ncp   Name  Z   mult     Volume            Pop             Lap          electrons
  1    1    1      F    9   --   1.00362731E+02  9.50551656E+00  1.94551322E+00  7.63719517E+00
  2    2    2      F    9   --   1.00490933E+02  9.58921269E+00  9.90048884E-01  7.63967664E+00
  3    3    3      F    9   --   1.00430180E+02  9.56302357E+00  1.15004624E+00  7.63789221E+00
  4    4    4      F    9   --   1.00609432E+02  9.55014320E+00  5.93187886E-01  7.64034106E+00
  5    5    5      F    9   --   1.00330322E+02  9.63080866E+00  9.03975342E-02  7.63637110E+00
  6    6    6      F    9   --   1.00459721E+02  9.70006313E+00 -2.44250481E-01  7.63940022E+00
  7    7    7      F    9   --   1.00276209E+02  9.61696815E+00  2.05106761E-01  7.63680488E+00
  8    8    8      F    9   --   1.00429553E+02  9.81344113E+00  5.21889705E-01  7.63958128E+00
  9    9    9      F    9   --   1.00316569E+02  9.64194757E+00  5.24520319E-01  7.63742610E+00
  10   10   10     F    9   --   1.00453697E+02  9.69452668E+00  9.49733895E-01  7.64041432E+00
  11   11   11     F    9   --   1.00314992E+02  9.65236042E+00  1.17946399E+00  7.63708530E+00
  12   12   12     F    9   --   1.00518808E+02  9.57429255E+00  9.29867123E-01  7.63999374E+00
  13   13   13     F    9   --   9.98873154E+01  9.51307117E+00  9.95347595E-01  7.63241972E+00
  14   14   14     F    9   --   1.00532267E+02  9.49494769E+00  8.16026503E-01  7.63110178E+00
  15   15   15     F    9   --   1.00308446E+02  9.61782950E+00  1.59464205E-01  7.63769341E+00
  16   16   16     F    9   --   1.00342959E+02  9.60081536E+00 -1.06203083E-01  7.64107857E+00
  17   17   17     F    9   --   1.00543456E+02  9.85668986E+00  2.80267089E-02  7.64033256E+00
  18   18   18     F    9   --   1.00388546E+02  1.00245241E+01 -1.13399700E-01  7.63776537E+00
  19   19   19     F    9   --   8.71173654E+01  9.70009986E+00  2.06811570E-01  7.69981275E+00
  20   20   20     F    9   --   8.83538125E+01  9.80472600E+00  6.31496004E-02  7.70683563E+00
  21   21   21     F    9   --   9.94854777E+01  9.92682028E+00 -5.33675775E-01  7.68836135E+00
  22   22   22     F    9   --   9.70598961E+01  9.63985644E+00  7.29991355E-01  7.66865803E+00
  23   23   23     F    9   --   9.48001447E+01  9.89989805E+00  5.47635292E-01  7.64023152E+00
  24   24   24     F    9   --   1.02589009E+02  9.49900738E+00  8.21699949E-01  7.65362121E+00
  25   25   25     F    9   --   8.99861724E+01  1.00447252E+01  8.28067027E-02  7.69567307E+00
  26   26   26     F    9   --   9.00672420E+01  9.67646671E+00 -7.19337454E-01  7.70279209E+00
  27   27   27     F    9   --   8.97511301E+01  9.53255468E+00 -5.75556724E-02  7.70127710E+00
  28   28   28     F    9   --   9.07926389E+01  9.60504207E+00 -2.02215011E-01  7.70584775E+00
  29   29   29     F    9   --   9.07265283E+01  9.71215036E+00 -1.55356390E-01  7.70672453E+00
  30   30   30     F    9   --   9.01896621E+01  9.70860986E+00  3.06306109E-01  7.70424901E+00
  31   31   31     F    9   --   1.00397828E+02  9.62326359E+00 -3.53526437E-02  7.63877123E+00
  32   32   32     F    9   --   1.00656125E+02  9.63583758E+00 -1.06871224E-03  7.64159338E+00
  33   33   33     F    9   --   1.00369387E+02  9.58144607E+00  1.27135831E+00  7.62767920E+00
  34   34   34     F    9   --   1.00957520E+02  9.67896741E+00  4.51862014E-01  7.63599936E+00
  35   35   35     F    9   --   1.03619600E+02  9.72667380E+00  3.34179632E-01  7.67950008E+00
  36   36   36     F    9   --   9.27374303E+01  9.74281704E+00  1.44995801E+00  7.63934716E+00
  37   37   37     Xe   54  --   1.95275963E+02  5.38546191E+01 -2.41815844E+00  6.72271918E+00
  38   38   38     Xe   54  --   1.95281435E+02  5.18593044E+01 -1.01409001E+00  6.72258778E+00
  39   39   39     Xe   54  --   1.92862327E+02  5.11709834E+01 -1.19372560E+00  6.71384916E+00
  40   40   40     Xe   54  --   1.95198599E+02  4.93605172E+01 -1.14684942E+00  6.72266930E+00
  41   41   41     Xe   54  --   1.95241050E+02  4.93345093E+01 -1.05847191E+00  6.72282775E+00
  42   42   42     Xe   54  --   1.95278177E+02  5.31037243E+01 -2.26184418E+00  6.72296260E+00
  43   43   43     Xe   54  --   1.95621010E+02  5.19753397E+01 -6.93705309E-01  6.72506781E+00
  44   44   44     Xe   54  --   1.95053366E+02  4.92774724E+01 -3.04635801E-01  6.72215928E+00
  45   45   45     Xe   54  --   1.95231138E+02  4.99216755E+01 -6.66257814E-01  6.72273806E+00
  46   46   46     Xe   54  --   1.95147604E+02  4.96691479E+01 -2.30539159E-01  6.72228210E+00
  47   47   47     Xe   54  --   1.95737322E+02  4.97255537E+01 -4.73163487E-01  6.72523741E+00
  48   48   48     Xe   54  --   1.95130204E+02  5.42753429E+01 -2.04099908E+00  6.71354363E+00
  49   49   49     Hg   80  --   1.24218039E+02  7.14803253E+01 -2.33193690E-02  1.86161004E+01
  50   50   50     Hg   80  --   1.41153220E+02  8.50277577E+01 -1.42733193E+00  1.86881773E+01
  51   51   51     Hg   80  --   1.20376807E+02  8.12196631E+01 -2.67847248E-01  1.85954282E+01
  52   52   52     Hg   80  --   1.20235820E+02  7.87473373E+01  1.68020435E-01  1.85905811E+01
  53   53   53     Hg   80  --   1.19560920E+02  7.17367138E+01 -3.89898680E-02  1.85907589E+01
  54   54   54     Hg   80  --   1.26097881E+02  7.87256521E+01 -1.21520784E-01  1.86405691E+01
  55    --   --    ??   --  --   8.53761058E-02  1.11817989E-04  7.74455781E-03  1.12505929E-04
  56    --   --    ??   --  --   7.35802012E-02  9.49627040E-05  2.97002130E-02  9.55333597E-05
------------------------------------------------------------------------------------------------
  Sum                            6.60951294E+03  1.42884499E+03 -1.27585061E-11  4.68000015E+02
```

The error bar is the root of the sum of the squares of the two changes in each element's mean. It covers the settings and the choice between these two functionals, and not the choice of how to divide space.

| Element | First run (e) | Lighter settings (e) | HSE06 (e) | ± |
| --- | --- | --- | --- | --- |
| Hg | +1.329 | +1.332 | +1.380 | 0.048 |
| Xe | +1.237 | +1.238 | +1.278 | 0.040 |
| F | -0.634 | -0.635 | -0.656 | 0.021 |

Hirshfeld's rule divides space otherwise. It shares the density at each point among the atoms in proportion to their free, neutral densities, and usually gives smaller charges. Here it was applied to the smooth valence density of the first run.

```
* Integrated atomic properties
# Integrable properties 1 to 4
# Id   cp   ncp   Name  Z   mult     Volume            Pop             Lap          electrons
  1    1    1      F    9   --   7.86526866E+01  9.21183651E+00 -1.53578752E+00  7.24725292E+00
  2    2    2      F    9   --   7.86934115E+01  9.41619865E+00 -1.53764480E+00  7.25077579E+00
  3    3    3      F    9   --   7.86541979E+01  9.25378797E+00 -1.53734490E+00  7.24733135E+00
  4    4    4      F    9   --   7.86969705E+01  9.28346389E+00 -1.53421874E+00  7.25085326E+00
  5    5    5      F    9   --   7.86641151E+01  9.25613897E+00 -1.53733726E+00  7.24708454E+00
  6    6    6      F    9   --   7.86840066E+01  9.23244722E+00 -1.53226496E+00  7.25069933E+00
  7    7    7      F    9   --   7.86197984E+01  9.24889939E+00 -1.53799972E+00  7.24719061E+00
  8    8    8      F    9   --   7.86511195E+01  9.21693802E+00 -1.53139174E+00  7.25077703E+00
  9    9    9      F    9   --   7.85929042E+01  9.37844253E+00 -1.53990886E+00  7.24726898E+00
  10   10   10     F    9   --   7.86332046E+01  9.19530283E+00 -1.53224106E+00  7.25080844E+00
  11   11   11     F    9   --   7.86255435E+01  9.24984628E+00 -1.53624319E+00  7.24727182E+00
  12   12   12     F    9   --   7.86758635E+01  9.40904736E+00 -1.53721115E+00  7.25076259E+00
  13   13   13     F    9   --   7.84145124E+01  9.19467746E+00 -1.53204571E+00  7.24278570E+00
  14   14   14     F    9   --   7.88196401E+01  9.25391440E+00 -1.53455785E+00  7.24154438E+00
  15   15   15     F    9   --   7.86148175E+01  9.16963183E+00 -1.53416053E+00  7.24794806E+00
  16   16   16     F    9   --   7.85657006E+01  9.24803489E+00 -1.53454512E+00  7.25201663E+00
  17   17   17     F    9   --   7.86630915E+01  9.23132694E+00 -1.53348755E+00  7.25050739E+00
  18   18   18     F    9   --   7.86000954E+01  9.16856054E+00 -1.53434106E+00  7.24712499E+00
  19   19   19     F    9   --   6.26073870E+01  9.25960697E+00 -1.69920638E+00  7.26668406E+00
  20   20   20     F    9   --   6.30621755E+01  9.21802220E+00 -1.70601434E+00  7.26968323E+00
  21   21   21     F    9   --   7.26378271E+01  9.37773410E+00 -1.47672509E+00  7.29950091E+00
  22   22   22     F    9   --   7.11466274E+01  9.24503765E+00 -1.53638852E+00  7.26919479E+00
  23   23   23     F    9   --   7.22333871E+01  9.19507768E+00 -1.68009089E+00  7.21779396E+00
  24   24   24     F    9   --   7.84350498E+01  9.27025941E+00 -1.28644995E+00  7.31414380E+00
  25   25   25     F    9   --   6.41267962E+01  9.27029186E+00 -1.69152693E+00  7.26467440E+00
  26   26   26     F    9   --   6.41879654E+01  9.22071183E+00 -1.67421725E+00  7.27599541E+00
  27   27   27     F    9   --   6.38579093E+01  9.28108827E+00 -1.67906195E+00  7.27356765E+00
  28   28   28     F    9   --   6.41698129E+01  9.39149303E+00 -1.68009612E+00  7.27657288E+00
  29   29   29     F    9   --   6.41333097E+01  9.31029827E+00 -1.67686703E+00  7.27702986E+00
  30   30   30     F    9   --   6.39441698E+01  9.23796422E+00 -1.67321355E+00  7.27570459E+00
  31   31   31     F    9   --   7.86109918E+01  9.26523277E+00 -1.53628015E+00  7.24856541E+00
  32   32   32     F    9   --   7.87295566E+01  9.36132588E+00 -1.53635666E+00  7.25145270E+00
  33   33   33     F    9   --   7.88836636E+01  9.37933175E+00 -1.53762524E+00  7.23886794E+00
  34   34   34     F    9   --   7.91778164E+01  9.26725171E+00 -1.53128695E+00  7.24719816E+00
  35   35   35     F    9   --   7.84081216E+01  9.37103761E+00 -1.28318822E+00  7.33757280E+00
  36   36   36     F    9   --   7.01188638E+01  9.20794118E+00 -1.75565549E+00  7.20240524E+00
  37   37   37     Xe   54  --   2.38848176E+02  5.16100376E+01  3.07028380E+00  7.50189920E+00
  38   38   38     Xe   54  --   2.38872748E+02  5.15078328E+01  3.06954918E+00  7.50191838E+00
  39   39   39     Xe   54  --   2.35328675E+02  5.10636704E+01  3.04034163E+00  7.48409772E+00
  40   40   40     Xe   54  --   2.38714887E+02  5.14564838E+01  3.07046733E+00  7.50201220E+00
  41   41   41     Xe   54  --   2.38733569E+02  5.16793220E+01  3.07672815E+00  7.50198924E+00
  42   42   42     Xe   54  --   2.38826912E+02  5.17929453E+01  3.07385506E+00  7.50194128E+00
  43   43   43     Xe   54  --   2.39119336E+02  5.20737944E+01  3.06491280E+00  7.50361750E+00
  44   44   44     Xe   54  --   2.38591676E+02  6.09321764E+01  3.06773335E+00  7.50184900E+00
  45   45   45     Xe   54  --   2.38779996E+02  6.07026113E+01  3.06577972E+00  7.50202226E+00
  46   46   46     Xe   54  --   2.38748142E+02  5.13135847E+01  3.07385726E+00  7.50176165E+00
  47   47   47     Xe   54  --   2.39327447E+02  5.11540465E+01  3.06592735E+00  7.50338627E+00
  48   48   48     Xe   54  --   2.36787351E+02  5.14694761E+01  3.00971207E+00  7.47922622E+00
  49   49   49     Hg   80  --   1.75783523E+02  8.26594848E+01  3.22273827E+00  1.94495680E+01
  50   50   50     Hg   80  --   1.92610007E+02  7.29185091E+01  2.96584489E+00  1.94642473E+01
  51   51   51     Hg   80  --   1.72690833E+02  7.20864717E+01  3.35478596E+00  1.94501448E+01
  52   52   52     Hg   80  --   1.72949787E+02  7.58106679E+01  3.36099378E+00  1.94493444E+01
  53   53   53     Hg   80  --   1.71133757E+02  7.32725501E+01  3.36237734E+00  1.94489834E+01
  54   54   54     Hg   80  --   1.79673014E+02  8.12682834E+01  3.25709451E+00  1.94753796E+01
------------------------------------------------------------------------------------------------
  Sum                            6.60951294E+03  1.42852015E+03  3.89317112E-09  4.68000000E+02
```

critic2 took 12.0 s, reading the grids included, with 16 threads (AMD EPYC).

| Element | Valence | Mean N | Hirshfeld charge (e) | Bader charge (e) |
| --- | --- | --- | --- | --- |
| Hg | 20 | 19.456 | +0.544 | +1.329 |
| Xe | 8 | 7.499 | +0.501 | +1.237 |
| F | 7 | 7.258 | -0.258 | -0.634 |

The nominal charges are oxidation states that were assumed with the composition, and not calculated, so they need not be this structure's. Against them the mean Bader charges are Hg +1.33 for +2 (66%), Xe +1.24 for +2 (62%) and F -0.63 for -1 (63%).

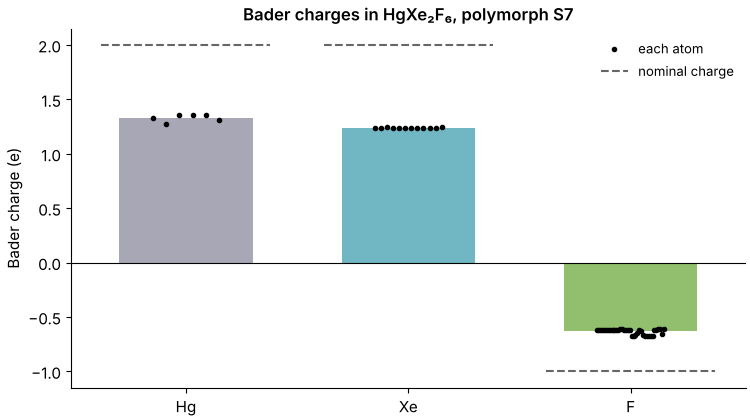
The Bader charge of each atom (dots) and each element's mean (bars), with the assumed nominal charges (dashed).

Neighbours are pairs with no third atom in the sphere that they span, and within 1.2 times either atom's nearest distance, with each distance scaled by the two covalent radii. A contact with under a fifth of the density of the densest one between the same elements is left out, as is one whose line dips twice. Along each pair's straight line the density of all electrons was interpolated, and its least value found. That lies close to the bond critical point of an unbent bond. It is low where closed shells touch, and higher where electrons are shared. Its place divides the distance into two radii.

| Pair | Distance (Å) | In the cell | Least density (e/Å³) | First radius (Å) | Second radius (Å) |
| --- | --- | --- | --- | --- | --- |
| Xe12–F33 | 2.010 | 1 | 0.830 | 1.05 | 0.96 |
| Xe3–F14 | 2.013 | 1 | 0.825 | 1.05 | 0.97 |
| Xe7–F13 | 2.013 | 1 | 0.826 | 1.05 | 0.97 |
| Xe1–F1 | 2.016 | 1 | 0.820 | 1.05 | 0.97 |
| Xe2–F3 | 2.016 | 1 | 0.820 | 1.05 | 0.97 |
| Xe4–F7 | 2.016 | 1 | 0.820 | 1.05 | 0.97 |
| Xe5–F9 | 2.016 | 1 | 0.820 | 1.05 | 0.97 |
| Xe6–F11 | 2.016 | 1 | 0.820 | 1.05 | 0.97 |
| Xe9–F18 | 2.016 | 1 | 0.820 | 1.05 | 0.97 |
| Xe10–F5 | 2.016 | 1 | 0.820 | 1.05 | 0.97 |
| Xe8–F15 | 2.017 | 1 | 0.819 | 1.05 | 0.97 |
| Xe11–F31 | 2.017 | 1 | 0.818 | 1.05 | 0.97 |
| Xe11–F34 | 2.017 | 1 | 0.818 | 1.05 | 0.97 |
| Xe1–F4 | 2.020 | 1 | 0.812 | 1.05 | 0.97 |
| Xe2–F6 | 2.020 | 1 | 0.812 | 1.05 | 0.97 |
| Xe4–F10 | 2.020 | 1 | 0.812 | 1.05 | 0.97 |
| Xe5–F12 | 2.020 | 1 | 0.812 | 1.05 | 0.97 |
| Xe6–F2 | 2.020 | 1 | 0.812 | 1.05 | 0.97 |
| Xe8–F17 | 2.020 | 1 | 0.813 | 1.05 | 0.97 |
| Xe9–F8 | 2.020 | 1 | 0.812 | 1.05 | 0.97 |
| Xe10–F32 | 2.020 | 1 | 0.812 | 1.05 | 0.97 |
| Xe7–F16 | 2.021 | 1 | 0.810 | 1.05 | 0.97 |
| Xe12–F36 | 2.043 | 1 | 0.766 | 1.06 | 0.98 |
| Xe3–F23 | 2.044 | 1 | 0.767 | 1.06 | 0.98 |
| Hg2–F24 | 1.982 | 1 | 0.845 | 1.07 | 0.91 |
| Hg6–F35 | 2.025 | 1 | 0.756 | 1.09 | 0.93 |
| Hg2–F22 | 2.026 | 1 | 0.744 | 1.09 | 0.93 |
| Hg1–F21 | 2.083 | 1 | 0.650 | 1.12 | 0.96 |
| Hg6–F25 | 2.102 | 1 | 0.614 | 1.14 | 0.97 |
| Hg3–F26 | 2.143 | 1 | 0.560 | 1.16 | 0.99 |
| Hg3–F27 | 2.150 | 1 | 0.549 | 1.16 | 0.99 |
| Hg5–F30 | 2.159 | 1 | 0.538 | 1.17 | 0.99 |
| Hg4–F28 | 2.162 | 1 | 0.534 | 1.17 | 0.99 |
| Hg5–F19 | 2.162 | 1 | 0.535 | 1.17 | 0.99 |
| Hg4–F29 | 2.164 | 1 | 0.531 | 1.17 | 1.00 |
| Hg1–F20 | 2.170 | 1 | 0.521 | 1.17 | 1.00 |
| Hg1–F19 | 2.455 | 1 | 0.266 | 1.33 | 1.13 |
| Hg4–F27 | 2.478 | 1 | 0.255 | 1.34 | 1.14 |
| Hg4–F30 | 2.479 | 1 | 0.254 | 1.34 | 1.14 |
| Hg4–F30 | 2.482 | 1 | 0.252 | 1.34 | 1.14 |
| Hg5–F29 | 2.482 | 1 | 0.253 | 1.34 | 1.14 |
| Hg4–F27 | 2.483 | 1 | 0.252 | 1.34 | 1.14 |
| Hg5–F29 | 2.483 | 1 | 0.252 | 1.34 | 1.14 |
| Hg3–F28 | 2.486 | 1 | 0.251 | 1.34 | 1.14 |
| Hg3–F28 | 2.488 | 1 | 0.249 | 1.34 | 1.14 |
| Hg1–F19 | 2.496 | 1 | 0.244 | 1.35 | 1.15 |
| Hg5–F20 | 2.496 | 1 | 0.245 | 1.35 | 1.15 |
| Hg5–F20 | 2.498 | 1 | 0.244 | 1.35 | 1.15 |
| Hg3–F25 | 2.503 | 1 | 0.240 | 1.35 | 1.15 |
| Hg6–F26 | 2.503 | 1 | 0.241 | 1.35 | 1.15 |
| Hg3–F25 | 2.507 | 1 | 0.238 | 1.35 | 1.15 |
| Hg6–F26 | 2.508 | 1 | 0.239 | 1.35 | 1.15 |
| Hg1–F20 | 2.575 | 1 | 0.203 | 1.39 | 1.18 |

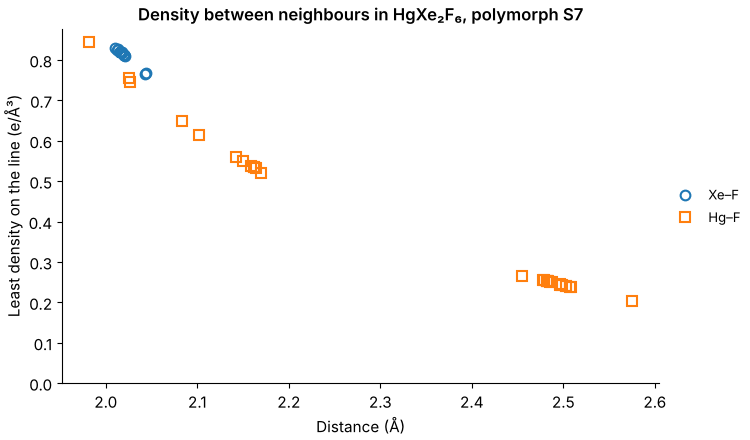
The least electron density on the straight line between each pair of neighbours, against their distance.

This is the density in e/Å³ along the densest contact of each pair of elements, against the share of the way from the first atom to the second.

| Share | Xe–F, 2.01 Å | Hg–F, 1.98 Å |
| --- | --- | --- |
| 0.15 | 45 | 82.9 |
| 0.20 | 26.2 | 25.9 |
| 0.25 | 11.3 | 13.6 |
| 0.30 | 4.65 | 7.39 |
| 0.35 | 2.19 | 3.89 |
| 0.40 | 1.3 | 2.1 |
| 0.45 | 0.959 | 1.26 |
| 0.50 | 0.839 | 0.916 |
| 0.55 | 0.855 | 0.849 |
| 0.60 | 1.02 | 1 |
| 0.65 | 1.39 | 1.41 |
| 0.70 | 2.09 | 2.15 |
| 0.75 | 3.33 | 3.46 |
| 0.80 | 5.36 | 5.58 |
| 0.85 | 8.31 | 8.61 |

The electron localisation function, ELF, is near 1 where electrons pair, 0.5 in a uniform gas, and near 0 between closed shells. It was found from the smooth valence orbitals on a grid of 24×28×360 points, so it is only qualitative near a nucleus, and means nothing inside the cores. These are its values along the same lines.

| Share | Xe–F | Hg–F |
| --- | --- | --- |
| 0.25 | 0.30 | 0.58 |
| 0.30 | 0.41 | 0.53 |
| 0.35 | 0.50 | 0.44 |
| 0.40 | 0.55 | 0.33 |
| 0.45 | 0.54 | 0.23 |
| 0.50 | 0.51 | 0.17 |
| 0.55 | 0.52 | 0.24 |
| 0.60 | 0.59 | 0.44 |
| 0.65 | 0.68 | 0.65 |
| 0.70 | 0.75 | 0.76 |
| 0.75 | 0.75 | 0.77 |

| Pair | Mean ELF where the density is least |
| --- | --- |
| Xe–F | 0.50 |
| Hg–F | 0.11 |

Its maxima above 0.6 that lie over 0.45 Å from every nucleus mark bonding pairs, lone pairs, or the closed outer shell of an anion or a cation. One this close to a heavy atom can lie inside its core. In a void with almost no density the function is unreliable. Those over 0.5 Å beyond the nearest atom's covalent radius aren't listed. This is the highest beside each site.

| Nearest site | ELF | Fractional position | Distance (Å) | Next nearest | Its distance (Å) |
| --- | --- | --- | --- | --- | --- |
| Xe3 | 0.96 | 0.833 0.214 0.975 | 0.93 | F14 | 2.20 |
| Xe5 | 0.96 | 0.458 0.357 0.275 | 0.96 | F12 | 2.22 |
| Xe1 | 0.96 | 0.500 0.393 0.394 | 0.96 | F1 | 2.23 |
| Xe9 | 0.96 | 0.417 0.321 0.156 | 0.96 | F8 | 2.20 |
| Xe10 | 0.96 | 0.583 0.429 0.514 | 0.96 | F5 | 2.20 |
| Xe7 | 0.96 | 0.333 0.286 0.036 | 0.96 | F16 | 2.18 |
| Xe11 | 0.96 | 0.042 0.393 0.575 | 0.91 | F34 | 2.19 |
| Xe8 | 0.96 | 0.833 0.250 0.094 | 0.91 | F15 | 2.17 |
| Xe12 | 0.96 | 0.375 0.679 0.636 | 1.00 | F36 | 2.22 |
| Xe2 | 0.96 | 0.000 0.357 0.456 | 0.90 | F6 | 2.17 |
| Xe4 | 0.96 | 0.875 0.857 0.214 | 0.92 | F7 | 2.17 |
| Xe6 | 0.96 | 0.958 0.321 0.336 | 0.91 | F2 | 2.14 |
| F23 | 0.87 | 0.750 0.071 0.939 | 0.54 | Xe3 | 2.19 |
| F14 | 0.87 | 0.875 0.143 0.011 | 0.56 | Xe3 | 2.21 |
| F9 | 0.86 | 0.333 0.643 0.239 | 0.55 | Xe5 | 2.19 |
| F36 | 0.86 | 0.542 0.643 0.672 | 0.54 | Xe12 | 2.26 |
| F1 | 0.86 | 0.625 0.679 0.358 | 0.55 | Xe1 | 2.21 |
| F12 | 0.86 | 0.542 0.714 0.311 | 0.55 | Xe5 | 2.20 |
| F18 | 0.86 | 0.500 0.464 0.119 | 0.55 | Xe9 | 2.16 |
| F13 | 0.86 | 0.458 0.571 0.000 | 0.54 | Xe7 | 2.15 |
| F34 | 0.86 | 0.167 0.071 0.611 | 0.55 | Xe11 | 2.23 |
| F8 | 0.86 | 0.333 0.643 0.192 | 0.55 | Xe9 | 2.22 |
| F31 | 0.86 | 0.958 0.107 0.539 | 0.56 | Xe11 | 2.17 |
| F4 | 0.86 | 0.417 0.571 0.431 | 0.54 | Xe1 | 2.19 |
| F15 | 0.86 | 0.958 0.107 0.058 | 0.54 | Xe8 | 2.23 |
| F5 | 0.86 | 0.500 0.536 0.478 | 0.55 | Xe10 | 2.23 |
| F17 | 0.86 | 0.792 0.964 0.131 | 0.55 | Xe8 | 2.16 |
| F3 | 0.86 | 0.917 0.214 0.419 | 0.56 | Xe2 | 2.15 |
| F32 | 0.86 | 0.583 0.536 0.550 | 0.56 | Xe10 | 2.17 |
| F16 | 0.86 | 0.417 0.643 0.072 | 0.55 | Xe7 | 2.24 |
| F33 | 0.86 | 0.583 0.821 0.600 | 0.57 | Xe12 | 2.13 |
| F6 | 0.86 | 0.958 0.071 0.492 | 0.56 | Xe2 | 2.25 |
| F7 | 0.86 | 0.042 0.000 0.178 | 0.56 | Xe4 | 2.25 |
| F11 | 0.86 | 0.875 0.179 0.300 | 0.54 | Xe6 | 2.12 |
| F10 | 0.86 | 0.958 0.214 0.250 | 0.56 | Xe4 | 2.14 |
| F2 | 0.86 | 0.917 0.036 0.372 | 0.56 | Xe6 | 2.27 |
| F22 | 0.86 | 0.417 0.821 0.886 | 0.55 | Hg2 | 2.19 |
| F24 | 0.86 | 0.417 0.536 0.956 | 0.54 | Hg2 | 2.20 |
| F21 | 0.86 | 0.833 0.214 0.906 | 0.56 | Hg1 | 2.20 |
| F35 | 0.86 | 0.208 0.071 0.658 | 0.57 | Hg6 | 2.25 |
| F25 | 0.85 | 0.417 0.250 0.706 | 0.54 | Hg6 | 2.21 |
| F30 | 0.85 | 0.958 0.786 0.808 | 0.52 | Hg5 | 2.23 |
| F26 | 0.85 | 0.917 0.714 0.719 | 0.58 | Hg3 | 2.13 |
| F28 | 0.85 | 0.458 0.250 0.764 | 0.53 | Hg4 | 2.19 |
| F27 | 0.85 | 0.958 0.786 0.753 | 0.52 | Hg3 | 2.26 |
| F19 | 0.85 | 0.000 0.714 0.842 | 0.54 | Hg5 | 2.16 |
| F29 | 0.85 | 0.458 0.286 0.797 | 0.51 | Hg4 | 2.24 |
| F20 | 0.85 | 0.375 0.321 0.842 | 0.53 | Hg5 | 2.09 |
| Hg1 | 0.60 | 0.958 0.286 0.878 | 0.46 | F21 | 1.63 |
| Hg6 | 0.60 | 0.792 0.214 0.689 | 0.50 | F25 | 1.74 |
| Hg2 | 0.60 | 0.375 0.571 0.914 | 0.51 | F22 | 1.86 |

VASP averages an electron's electrostatic energy in the smooth density over a small sphere round each nucleus. Between atoms of one element, a lower energy tends to bind the core electrons more tightly. It isn't a core level, which also feels exchange and correlation, and the true shape of the atom's own shells inside its sphere. So calculated core levels can split by more or less. These are VASP's values in eV, with the atoms in order of atomic number.

```
 average (electrostatic) potential at core
       1-121.2760       2-121.2367       3-121.3026       4-121.2641       5-121.3330
       6-121.2916       7-121.1950       8-121.1546       9-121.2211      10-121.1821
      11-121.2475      12-121.2093      13-121.0968      14-121.1890      15-121.1400
      16-121.0838      17-121.1306      18-121.1658      19-121.0233      20-121.0230
      21-120.4216      22-120.9068      23-121.2857      24-120.1903      25-121.0106
      26-120.8308      27-120.9030      28-120.8777      29-120.9083      30-120.9110
      31-121.3432      32-121.3228      33-121.5005      34-121.3389      35-120.0407
      36-121.6390      37 -62.2857      38 -62.3137      39 -62.0590      40 -62.2025
      41 -62.2297      42 -62.2579      43 -62.1232      44 -62.1463      45 -62.1759
      46 -62.3403      47 -62.3757      48 -62.3902      49 -98.6416      50 -98.8712
      51 -98.5817      52 -98.5893      53 -98.6393      54 -98.5879
```

| Site | Energy at the core (eV) | Below the element's mean (eV) | Madelung potential of the Bader charges (V) | Of the nominal charges (V) |
| --- | --- | --- | --- | --- |
| Hg1 | -98.642 | -0.01 | -13.66 | -20.06 |
| Hg2 | -98.871 | +0.22 | -12.76 | -19.72 |
| Hg3 | -98.582 | -0.07 | -14.15 | -20.58 |
| Hg4 | -98.589 | -0.06 | -14.17 | -20.50 |
| Hg5 | -98.639 | -0.01 | -14.12 | -20.41 |
| Hg6 | -98.588 | -0.06 | -13.54 | -20.34 |
| Xe1 | -62.286 | +0.04 | -10.62 | -17.36 |
| Xe2 | -62.314 | +0.07 | -10.56 | -17.23 |
| Xe3 | -62.059 | -0.18 | -11.15 | -18.12 |
| Xe4 | -62.203 | -0.04 | -10.79 | -17.71 |
| Xe5 | -62.230 | -0.01 | -10.73 | -17.58 |
| Xe6 | -62.258 | +0.02 | -10.67 | -17.47 |
| Xe7 | -62.123 | -0.12 | -10.92 | -18.08 |
| Xe8 | -62.146 | -0.10 | -10.91 | -17.95 |
| Xe9 | -62.176 | -0.07 | -10.85 | -17.83 |
| Xe10 | -62.340 | +0.10 | -10.50 | -17.11 |
| Xe11 | -62.376 | +0.13 | -10.41 | -17.01 |
| Xe12 | -62.390 | +0.15 | -10.60 | -16.98 |
| F1 | -121.276 | +0.19 | +6.37 | +10.13 |
| F2 | -121.237 | +0.15 | +6.39 | +10.13 |
| F3 | -121.303 | +0.21 | +6.43 | +10.25 |
| F4 | -121.264 | +0.18 | +6.45 | +10.25 |
| F5 | -121.333 | +0.24 | +6.48 | +10.37 |
| F6 | -121.292 | +0.20 | +6.50 | +10.37 |
| F7 | -121.195 | +0.11 | +6.20 | +9.78 |
| F8 | -121.155 | +0.07 | +6.22 | +9.78 |
| F9 | -121.221 | +0.13 | +6.26 | +9.91 |
| F10 | -121.182 | +0.09 | +6.28 | +9.91 |
| F11 | -121.248 | +0.16 | +6.31 | +10.02 |
| F12 | -121.209 | +0.12 | +6.33 | +10.02 |
| F13 | -121.097 | +0.01 | +5.92 | +9.32 |
| F14 | -121.189 | +0.10 | +5.98 | +9.38 |
| F15 | -121.140 | +0.05 | +6.12 | +9.57 |
| F16 | -121.084 | 0.00 | +6.12 | +9.56 |
| F17 | -121.131 | +0.04 | +6.16 | +9.66 |
| F18 | -121.166 | +0.08 | +6.14 | +9.65 |
| F19 | -121.023 | -0.07 | +6.26 | +9.76 |
| F20 | -121.023 | -0.07 | +6.37 | +9.87 |
| F21 | -120.422 | -0.67 | +5.97 | +9.41 |
| F22 | -120.907 | -0.18 | +5.90 | +9.66 |
| F23 | -121.286 | +0.20 | +5.72 | +9.46 |
| F24 | -120.190 | -0.90 | +5.85 | +9.31 |
| F25 | -121.011 | -0.08 | +6.25 | +9.67 |
| F26 | -120.831 | -0.26 | +6.23 | +9.54 |
| F27 | -120.903 | -0.19 | +6.18 | +9.54 |
| F28 | -120.878 | -0.21 | +6.23 | +9.56 |
| F29 | -120.908 | -0.18 | +6.25 | +9.64 |
| F30 | -120.911 | -0.18 | +6.21 | +9.60 |
| F31 | -121.343 | +0.25 | +6.55 | +10.50 |
| F32 | -121.323 | +0.23 | +6.58 | +10.51 |
| F33 | -121.501 | +0.41 | +6.51 | +10.55 |
| F34 | -121.339 | +0.25 | +6.54 | +10.56 |
| F35 | -120.041 | -1.05 | +6.14 | +9.54 |
| F36 | -121.639 | +0.55 | +6.03 | +10.03 |

The Madelung potentials are Ewald sums over point charges at the other nuclei. A higher one binds electrons more tightly, but it leaves out the atom's own charge and the shapes of its neighbours, so it need not follow small shifts. Their energy, E = ½ Σ qV, is -3.81 eV per atom with the Bader charges and -9.43 with the nominal ones.

## Thermal expansion and heat capacity of polymorph S7

The phonons here are calculated in the learned interatomic potential that was used for the structure search.

A harmonic crystal doesn't expand. A real one does because its frequencies change with strain, so that straining it can lower the phonons' free energy at the cost of some elastic energy. Two routes are taken. The first expands to first order about the static structure, which gives every direction. The second finds the least of the free energy over several volumes, which also gives the bulk modulus against temperature, but it keeps the static shape of the cell at each volume. Neither includes the change of frequency that the phonons' own amplitudes bring.

### Polymorph S7

The structure (P1, 54 atoms) was taken from DFT and relaxed again in the learned potential, since phonons need a structure at rest in the forces that are used. Its volume went from 18.138 to 18.442 Å³ per atom, a change of 1.7%, and the furthest that an atom moved within the cell was 0.191 Å. The conventional cell is then a = 4.012, b = 4.238 and c = 58.611 Å, with α = 91.3°, β = 91.7° and γ = 90.2°.

The force constants come from moving each of the 54 atoms of the primitive cell by ±0.02 Å along three axes, in a supercell of 3564 atoms whose shortest repeat is 35.0 Å. On a mesh of 16×16×2 wave vectors, which avoids Γ, the frequencies reach 18.24 THz and average 6.19 THz. As interpolated, the lowest is imaginary, at 0.31i THz, and the 0.02% of the modes that are imaginary or under 0.1 THz are left out of every sum.

The softest interpolated modes were calculated again in supercells that hold their wave vectors, which are given in the conventional cell's reciprocal axes.

| q | Atoms in the supercell | Lowest mode as interpolated (THz) | Calculated directly (THz) |
| --- | --- | --- | --- |
| (−1/18, 1/9, −2/9) | 972 | 0.30i | 0.31 |
| (1/2, 1/2, 0) | 108 | 0.33i | 0.14i |

The mesh's modes are spread as follows, per atom of the crystal. Each mode is divided among the elements by their shares of its kinetic energy.

| Frequency (THz) | All | F | Xe | Hg |
| --- | --- | --- | --- | --- |
| 0.00 to 0.61 | 0.0193 | 0.0038 | 0.0072 | 0.0083 |
| 0.61 to 1.22 | 0.1636 | 0.0302 | 0.0605 | 0.0729 |
| 1.22 to 1.82 | 0.3864 | 0.0813 | 0.2251 | 0.0800 |
| 1.82 to 2.43 | 0.3626 | 0.0919 | 0.1976 | 0.0731 |
| 2.43 to 3.04 | 0.1887 | 0.1066 | 0.0307 | 0.0514 |
| 3.04 to 3.65 | 0.2488 | 0.2200 | 0.0161 | 0.0127 |
| 3.65 to 4.26 | 0.2003 | 0.1893 | 0.0054 | 0.0056 |
| 4.26 to 4.87 | 0.0728 | 0.0671 | 0.0019 | 0.0038 |
| 4.87 to 5.47 | 0.0584 | 0.0545 | 0.0010 | 0.0030 |
| 5.47 to 6.08 | 0.0603 | 0.0578 | 0.0003 | 0.0021 |
| 6.08 to 6.69 | 0.1342 | 0.1167 | 0.0154 | 0.0020 |
| 6.69 to 7.30 | 0.2849 | 0.2471 | 0.0367 | 0.0011 |
| 7.30 to 7.91 | 0.1429 | 0.1258 | 0.0166 | 0.0006 |
| 7.91 to 8.51 | 0.0095 | 0.0087 | 0.0007 | 0.0001 |
| 9.12 to 9.73 | 0.0013 | 0.0013 | 0.0000 | 0.0000 |
| 9.73 to 10.34 | 0.0033 | 0.0033 | 0.0000 | 0.0001 |
| 10.34 to 10.95 | 0.0046 | 0.0045 | 0.0000 | 0.0001 |
| 10.95 to 11.55 | 0.0087 | 0.0085 | 0.0000 | 0.0002 |
| 11.55 to 12.16 | 0.0145 | 0.0141 | 0.0000 | 0.0003 |
| 12.16 to 12.77 | 0.0205 | 0.0199 | 0.0001 | 0.0006 |
| 12.77 to 13.38 | 0.0256 | 0.0247 | 0.0002 | 0.0006 |
| 13.38 to 13.99 | 0.0350 | 0.0316 | 0.0015 | 0.0019 |
| 13.99 to 14.60 | 0.0642 | 0.0551 | 0.0049 | 0.0041 |
| 14.60 to 15.20 | 0.2148 | 0.1960 | 0.0166 | 0.0022 |
| 15.20 to 15.81 | 0.1950 | 0.1743 | 0.0192 | 0.0015 |
| 15.81 to 16.42 | 0.0456 | 0.0380 | 0.0061 | 0.0016 |
| 16.42 to 17.03 | 0.0134 | 0.0108 | 0.0024 | 0.0002 |
| 17.03 to 17.64 | 0.0174 | 0.0148 | 0.0003 | 0.0024 |
| 17.64 to 18.24 | 0.0026 | 0.0022 | 0.0001 | 0.0003 |

#### Heat capacity and entropy

With x = hν/kT, a mode adds k·x²eˣ/(eˣ − 1)² to the heat capacity, k[x/(eˣ − 1) − ln(1 − e⁻ˣ)] to the entropy, and hν/2 + kT ln(1 − e⁻ˣ) to the free energy. These are averaged over the mesh, and given per atom. The mean square frequency is 63.81 THz², which corresponds to a Debye temperature of (h/k)·√(5⟨ν²⟩/3) = 495 K.

| T (K) | Free energy (meV) | Energy (meV) | Entropy (k) | Cv (k) | Cv (J/(g K)) |
| --- | --- | --- | --- | --- | --- |
| 0 | 38.39 | 38.39 | 0.0000 | 0.0000 | 0.0000 |
| 30 | 38.12 | 38.99 | 0.3394 | 0.6410 | 0.0831 |
| 40 | 37.73 | 39.66 | 0.5602 | 0.8978 | 0.1164 |
| 50 | 37.15 | 40.53 | 0.7841 | 1.1105 | 0.1440 |
| 75 | 34.88 | 43.38 | 1.3150 | 1.5086 | 0.1956 |
| 100 | 31.53 | 46.94 | 1.7890 | 1.7855 | 0.2315 |
| 125 | 27.21 | 51.02 | 2.2108 | 1.9936 | 0.2585 |
| 150 | 22.03 | 55.50 | 2.5894 | 2.1587 | 0.2799 |
| 200 | 9.42 | 65.36 | 3.2460 | 2.4008 | 0.3113 |
| 250 | −5.79 | 76.07 | 3.8001 | 2.5614 | 0.3321 |
| 300 | −23.22 | 87.36 | 4.2773 | 2.6694 | 0.3461 |
| 350 | −42.57 | 99.03 | 4.6948 | 2.7439 | 0.3557 |
| 400 | −63.61 | 110.97 | 5.0648 | 2.7967 | 0.3626 |
| 450 | −86.16 | 123.11 | 5.3965 | 2.8351 | 0.3676 |
| 500 | −110.07 | 135.39 | 5.6968 | 2.8639 | 0.3713 |
| 600 | −161.49 | 160.25 | 6.2227 | 2.9029 | 0.3764 |
| 700 | −217.09 | 185.38 | 6.6722 | 2.9274 | 0.3795 |
| 800 | −276.31 | 210.68 | 7.0642 | 2.9437 | 0.3817 |
| 900 | −338.71 | 236.10 | 7.4116 | 2.9551 | 0.3831 |
| 1000 | −403.95 | 261.60 | 7.7234 | 2.9633 | 0.3842 |

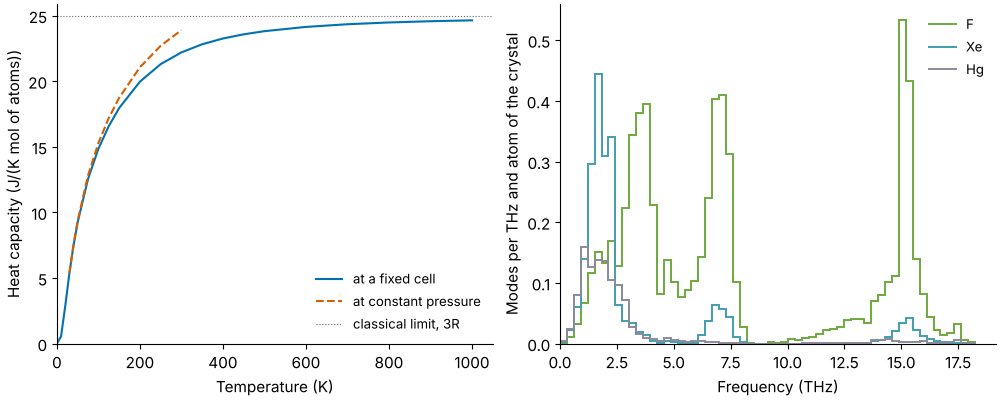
The lattice's heat capacity in S7 (left), and the density of the phonons from which it comes, divided among the elements by their shares of each mode's kinetic energy (right). The curve at constant pressure ends before the strain from warming passes 1.7% in the mean or 3% in one direction.

#### Stiffness

The cell was strained by ±0.6% in each of the six Voigt directions, with shears as engineering strains, and its atoms were relaxed each time. x, y and z are the Cartesian axes in which the conventional cell's unit vectors are a = (1.000, 0.000, 0.000), b = (−0.003, 1.000, 0.000), c = (−0.030, −0.022, 0.999). Stresses are in GPa, and positive in tension.

| Strain | xx | yy | zz | yz | xz | xy | Energy (meV/atom) | Largest shift (Å) |
| --- | --- | --- | --- | --- | --- | --- | --- | --- |
| +xx | 0.138 | 0.069 | 0.067 | 0.005 | −0.002 | 0.000 | 0.045 | 0.022 |
| −xx | −0.153 | −0.073 | −0.071 | −0.005 | 0.002 | 0.001 | 0.048 | 0.021 |
| +yy | 0.070 | 0.132 | 0.068 | 0.001 | 0.002 | 0.000 | 0.046 | 0.020 |
| −yy | −0.072 | −0.133 | −0.069 | −0.001 | −0.003 | 0.000 | 0.042 | 0.021 |
| +zz | 0.064 | 0.065 | 0.346 | 0.001 | 0.003 | −0.002 | 0.117 | 0.024 |
| −zz | −0.073 | −0.072 | −0.368 | −0.001 | −0.002 | 0.002 | 0.122 | 0.023 |
| +yz | 0.005 | 0.000 | 0.000 | 0.077 | −0.001 | 0.003 | 0.023 | 0.016 |
| −yz | −0.006 | −0.001 | −0.003 | −0.077 | 0.001 | −0.002 | 0.027 | 0.018 |
| +xz | −0.002 | 0.001 | 0.001 | −0.001 | 0.067 | 0.004 | 0.020 | 0.034 |
| −xz | 0.002 | −0.003 | −0.004 | 0.001 | −0.067 | −0.004 | 0.020 | 0.033 |
| +xy | −0.001 | −0.001 | −0.003 | 0.002 | 0.003 | 0.083 | 0.025 | 0.014 |
| −xy | −0.001 | −0.001 | 0.001 | −0.002 | −0.004 | −0.083 | 0.029 | 0.015 |

Each column of the stiffness is the difference between two such stresses over 0.012. So C₁₁ = (0.138 − (−0.153))/0.012 = 24.3 GPa. Making the matrix symmetric and giving it the relaxed structure's symmetry changes no entry by more than 0.1 GPa.

| C (GPa) | xx | yy | zz | yz | xz | xy |
| --- | --- | --- | --- | --- | --- | --- |
| xx | 24.3 | 11.8 | 11.5 | 0.9 | −0.4 | −0.1 |
| yy | 11.8 | 22.0 | 11.4 | 0.1 | 0.4 | 0.0 |
| zz | 11.5 | 11.4 | 59.5 | 0.2 | 0.4 | −0.3 |
| yz | 0.9 | 0.1 | 0.2 | 12.9 | −0.1 | 0.4 |
| xz | −0.4 | 0.4 | 0.4 | −0.1 | 11.2 | 0.6 |
| xy | −0.1 | 0.0 | −0.3 | 0.4 | 0.6 | 13.8 |

Its least eigenvalue is 10.6 GPa, so it resists every strain. Its inverse is the compliance S, and one over the sum of S's upper left nine entries is the static bulk modulus under even pressure, 16.7 GPa.

#### Grüneisen parameters

The force constants were calculated again in each of the twelve strained cells. A mode with eigenvector e and angular frequency ω then has γᵢ = −⟨e|∂D/∂εᵢ|e⟩/(2ω²) = −∂ln ω/∂εᵢ, where D is the dynamical matrix, and its volume parameter is the mean of γ along x, y and z. The optical modes at Γ are these. Modes within 0.005 THz share their mean. No separate long-range electric term is added to the phonons, so the splitting of longitudinal from transverse optical modes is missing at Γ and rough near it.

| Mode | THz | Mostly | γ xx | γ yy | γ zz | γ volume |
| --- | --- | --- | --- | --- | --- | --- |
| 4 | 0.22 | Xe 45% | 0.23 | 1.87 | 2.59 | 1.57 |
| 5 | 0.24 | Xe 45% | 2.63 | −0.02 | 3.07 | 1.89 |
| 6 | 0.28 | Xe 69% | 1.02 | 3.11 | 2.68 | 2.27 |
| 7 | 0.29 | Xe 67% | 1.65 | 1.03 | 2.14 | 1.61 |
| 8 | 0.48 | Xe 59% | 0.31 | 1.53 | 2.84 | 1.56 |
| 9 | 0.50 | Xe 44% | 0.16 | 2.19 | 5.19 | 2.51 |
| 10 | 0.52 | Xe 55% | 1.50 | 1.78 | 3.13 | 2.14 |
| 11 | 0.53 | Xe 45% | 1.50 | 1.78 | 3.13 | 2.14 |
| 12 | 0.54 | Xe 54% | 1.86 | 0.80 | 2.41 | 1.69 |
| 13 | 0.59 | Xe 61% | 4.25 | 1.99 | 7.10 | 4.45 |
| 14 | 0.74 | Xe 52% | 0.72 | 3.49 | 3.34 | 2.52 |
| 15 | 0.76 | Xe 42% | 1.01 | 0.58 | 2.91 | 1.50 |
| 16 | 0.80 | Xe 57% | 1.47 | 1.65 | 3.03 | 2.05 |
| 17 | 0.83 | Xe 54% | 1.70 | 1.67 | 3.01 | 2.13 |
| 18 | 0.99 | Xe 43% | 0.91 | 1.89 | 2.98 | 1.93 |
| 19 | 1.03 | Xe 51% | 1.58 | 2.01 | 4.79 | 2.79 |
| 20 | 1.06 | Xe 43% | 1.68 | 1.69 | 3.17 | 2.18 |
| 21 | 1.07 | Xe 51% | 1.36 | 2.03 | 4.60 | 2.66 |
| 22 | 1.10 | Xe 55% | 1.81 | 1.65 | 3.66 | 2.37 |
| 23 | 1.10 | Xe 54% | 2.07 | 2.19 | 3.94 | 2.74 |
| 24 | 1.25 | Xe 48% | 1.37 | 2.25 | 3.12 | 2.24 |
| 25 | 1.30 | Hg 41% | 0.89 | 1.77 | 2.85 | 1.83 |
| 26 | 1.34 | Xe 47% | 1.22 | 1.91 | 3.17 | 2.10 |
| 27 | 1.37 | Xe 54% | 2.10 | 1.87 | 3.45 | 2.47 |
| 28 | 1.47 | Xe 48% | 1.26 | 1.44 | 3.26 | 1.99 |
| 29 | 1.51 | Xe 51% | 1.61 | 2.58 | 4.14 | 2.78 |
| 30 | 1.56 | Xe 40% | 0.92 | 1.88 | 3.46 | 2.08 |
| 31 | 1.59 | Xe 54% | 2.32 | 1.88 | 3.99 | 2.73 |
| 32 | 1.62 | Xe 50% | 1.23 | 1.99 | 3.38 | 2.20 |
| 33 | 1.63 | Hg 40% | 1.24 | 1.54 | 2.98 | 1.92 |
| 34 | 1.76 | Xe 51% | 1.59 | 1.75 | 3.28 | 2.21 |
| 35 | 1.79 | Xe 47% | 1.47 | 1.62 | 3.13 | 2.07 |
| 36 | 1.83 | Xe 44% | 1.02 | 2.29 | 2.80 | 2.04 |
| 37 | 1.88 | Xe 58% | 2.21 | 1.65 | 3.43 | 2.43 |
| 38 | 1.90 | Hg 55% | 1.14 | 0.78 | 2.79 | 1.57 |
| 39 | 1.97 | Xe 51% | 1.44 | 1.59 | 3.28 | 2.10 |
| 40 | 1.97 | Hg 42% | 1.44 | 1.59 | 3.28 | 2.10 |
| 41 | 2.01 | Xe 44% | 1.07 | 2.05 | 2.16 | 1.76 |
| 42 | 2.04 | Xe 66% | 1.69 | 2.41 | 2.94 | 2.34 |
| 43 | 2.07 | Xe 71% | 2.42 | 2.04 | 3.21 | 2.56 |
| 44 | 2.16 | Xe 73% | 2.55 | 2.14 | 2.87 | 2.52 |
| 45 | 2.18 | Xe 44% | 1.43 | 1.72 | 2.59 | 1.91 |
| 46 | 2.21 | Hg 64% | 0.90 | 1.21 | 2.11 | 1.41 |
| 47 | 2.26 | Hg 41% | 1.52 | 1.29 | 2.77 | 1.86 |
| 48 | 2.34 | Xe 56% | 1.95 | 1.83 | 3.60 | 2.46 |
| 49 | 2.46 | F 68% | 1.80 | 2.02 | 2.60 | 2.14 |
| 50 | 2.49 | F 48% | 1.96 | 2.20 | 3.22 | 2.46 |
| 51 | 2.51 | F 57% | 1.52 | 1.02 | 2.04 | 1.53 |
| 52 | 2.55 | F 40% | 1.89 | 0.18 | 1.21 | 1.09 |
| 53 | 2.60 | Xe 56% | 1.92 | 1.21 | 2.43 | 1.85 |
| 54 | 2.62 | F 79% | 1.81 | 2.74 | 2.42 | 2.32 |
| 55 | 2.66 | Xe 73% | 2.20 | 2.30 | 3.10 | 2.53 |
| 56 | 2.68 | F 89% | 2.72 | 1.92 | 3.14 | 2.59 |
| 57 | 2.70 | Xe 74% | 2.26 | 2.40 | 2.94 | 2.53 |
| 58 | 2.76 | F 74% | 1.64 | 3.04 | 2.12 | 2.26 |
| 59 | 2.79 | F 83% | 2.62 | 2.05 | 2.74 | 2.47 |
| 60 | 2.88 | F 74% | 1.30 | 2.52 | 1.69 | 1.84 |
| 61 | 2.92 | F 78% | 2.40 | 1.65 | 2.19 | 2.08 |
| 62 | 2.93 | F 49% | −0.50 | 1.96 | 0.72 | 0.73 |
| 63 | 2.99 | F 63% | 0.01 | 2.30 | 1.71 | 1.34 |
| 64 | 3.03 | F 70% | 0.85 | 1.04 | 0.71 | 0.87 |
| 65 | 3.06 | F 80% | 2.54 | 2.08 | 1.75 | 2.12 |
| 66 | 3.11 | F 75% | 1.81 | 2.56 | 1.23 | 1.87 |
| 67 | 3.20 | F 82% | 2.65 | 1.93 | 1.45 | 2.01 |
| 68 | 3.25 | F 84% | 1.23 | 1.96 | 0.15 | 1.11 |
| 69 | 3.28 | F 83% | 2.31 | 1.29 | 1.43 | 1.68 |
| 70 | 3.33 | F 82% | 2.25 | 1.65 | 1.01 | 1.64 |
| 71 | 3.40 | F 87% | 1.21 | 1.99 | −0.47 | 0.91 |
| 72 | 3.45 | F 84% | 2.33 | 1.97 | 0.71 | 1.67 |
| 73 | 3.52 | F 89% | 1.14 | 2.01 | −0.71 | 0.81 |
| 74 | 3.56 | F 88% | 2.02 | 1.99 | 0.57 | 1.53 |
| 75 | 3.63 | F 91% | 1.09 | 1.42 | −1.08 | 0.48 |
| 76 | 3.67 | F 89% | 2.27 | 2.21 | −0.22 | 1.42 |
| 77 | 3.72 | F 95% | 1.57 | 2.37 | −1.43 | 0.84 |
| 78 | 3.76 | F 93% | 3.39 | 1.46 | 1.77 | 2.21 |
| 79 | 3.79 | F 94% | 2.20 | 2.70 | −1.06 | 1.28 |
| 80 | 3.81 | F 93% | 2.05 | 2.67 | −1.03 | 1.23 |
| 81 | 3.92 | F 90% | 2.64 | 1.74 | −0.70 | 1.23 |
| 82 | 4.02 | F 95% | 2.79 | 2.15 | −1.31 | 1.21 |
| 83 | 4.11 | F 98% | 3.11 | 2.35 | −1.72 | 1.25 |
| 84 | 4.18 | F 97% | 1.15 | 2.21 | −0.15 | 1.07 |
| 85 | 4.25 | F 96% | 1.00 | 1.58 | 1.21 | 1.26 |
| 86 | 4.29 | F 95% | −0.44 | 1.88 | 1.17 | 0.87 |
| 87 | 4.37 | F 92% | −0.78 | 2.36 | 1.70 | 1.09 |
| 88 | 4.42 | F 94% | 0.06 | 1.66 | 0.64 | 0.79 |
| 89 | 4.42 | F 87% | 0.06 | 1.66 | 0.64 | 0.79 |
| 90 | 4.60 | F 91% | 1.69 | 0.89 | −0.16 | 0.81 |
| 91 | 4.61 | F 87% | −0.18 | 1.73 | 1.32 | 0.96 |
| 92 | 4.95 | F 90% | 1.53 | 1.13 | −0.01 | 0.88 |
| 93 | 5.48 | F 95% | 0.48 | 1.15 | −0.38 | 0.41 |
| 94 | 6.06 | F 93% | 2.36 | 1.31 | 0.88 | 1.52 |
| 95 | 6.09 | F 93% | 1.58 | 1.64 | 0.67 | 1.30 |
| 96 | 6.27 | F 83% | 0.43 | 0.70 | 0.59 | 0.57 |
| 97 | 6.27 | F 91% | 1.11 | 1.29 | 0.69 | 1.03 |
| 98 | 6.28 | F 93% | 1.16 | 0.76 | 0.14 | 0.68 |
| 99 | 6.31 | F 82% | 0.46 | 0.38 | 0.43 | 0.42 |
| 100 | 6.33 | F 87% | 0.83 | 0.80 | 0.39 | 0.67 |
| 101 | 6.34 | F 86% | 0.68 | 0.59 | 0.36 | 0.54 |
| 102 | 6.40 | F 82% | 0.44 | 0.29 | 0.26 | 0.33 |
| 103 | 6.43 | F 81% | 0.16 | 0.47 | 0.25 | 0.30 |
| 104 | 6.53 | F 83% | 0.47 | 0.36 | 0.18 | 0.34 |
| 105 | 6.56 | F 83% | 0.19 | 0.54 | 0.12 | 0.28 |
| 106 | 6.68 | F 84% | 0.52 | 0.42 | 0.06 | 0.33 |
| 107 | 6.70 | F 85% | 0.26 | 0.60 | 0.03 | 0.30 |
| 108 | 6.77 | F 99% | 1.43 | 1.92 | 0.49 | 1.28 |
| 109 | 6.82 | F 86% | 0.31 | 0.68 | −0.01 | 0.33 |
| 110 | 6.85 | F 87% | 0.65 | 0.57 | −0.05 | 0.39 |
| 111 | 6.95 | F 87% | 0.30 | 0.74 | −0.08 | 0.32 |
| 112 | 6.99 | F 87% | 0.72 | 0.51 | −0.14 | 0.36 |
| 113 | 7.06 | F 88% | 0.29 | 0.79 | −0.16 | 0.31 |
| 114 | 7.13 | F 88% | 0.75 | 0.49 | −0.17 | 0.35 |
| 115 | 7.14 | F 88% | 0.32 | 0.86 | −0.19 | 0.33 |
| 116 | 7.18 | F 99% | 1.14 | 1.65 | 0.58 | 1.12 |
| 117 | 7.21 | F 89% | 0.29 | 0.88 | −0.23 | 0.32 |
| 118 | 7.25 | F 89% | 0.83 | 0.56 | −0.20 | 0.40 |
| 119 | 7.26 | F 89% | 0.32 | 0.90 | −0.25 | 0.32 |
| 120 | 7.30 | F 89% | 0.26 | 0.86 | −0.12 | 0.34 |
| 121 | 7.34 | F 89% | 0.84 | 0.53 | −0.26 | 0.37 |
| 122 | 7.42 | F 90% | 0.85 | 0.52 | −0.28 | 0.36 |
| 123 | 7.46 | F 90% | 0.86 | 0.54 | −0.32 | 0.36 |
| 124 | 7.57 | F 100% | 1.09 | 1.73 | 0.76 | 1.19 |
| 125 | 7.84 | F 99% | 1.27 | 1.80 | 0.84 | 1.30 |
| 126 | 7.96 | F 94% | 1.16 | 0.94 | 0.53 | 0.88 |
| 127 | 9.18 | F 99% | −1.60 | −4.91 | −0.26 | −2.26 |
| 128 | 10.03 | F 98% | −1.56 | −3.78 | −0.62 | −1.99 |
| 129 | 11.16 | F 95% | −1.60 | −2.88 | −0.81 | −1.76 |
| 130 | 12.32 | F 92% | −1.42 | −2.23 | −0.61 | −1.42 |
| 131 | 13.46 | F 94% | −0.94 | −1.37 | −0.23 | −0.85 |
| 132 | 13.95 | F 87% | −0.59 | −0.88 | −0.06 | −0.51 |
| 133 | 14.34 | F 91% | −0.82 | −1.00 | −0.14 | −0.66 |
| 134 | 14.65 | F 94% | −0.38 | −0.49 | 0.11 | −0.25 |
| 135 | 15.02 | F 94% | −0.50 | −0.69 | 0.02 | −0.39 |
| 136 | 15.10 | F 100% | 0.11 | 0.09 | 0.43 | 0.21 |
| 137 | 15.10 | F 99% | 0.09 | 0.10 | 0.44 | 0.21 |
| 138 | 15.11 | F 100% | 0.11 | 0.10 | 0.47 | 0.23 |
| 139 | 15.11 | F 100% | 0.11 | 0.10 | 0.47 | 0.23 |
| 140 | 15.12 | F 99% | 0.11 | 0.10 | 0.37 | 0.19 |
| 141 | 15.16 | F 98% | 0.08 | 0.05 | 0.32 | 0.15 |
| 142 | 15.20 | F 98% | 0.05 | 0.03 | 0.31 | 0.13 |
| 143 | 15.28 | F 95% | −0.21 | −0.33 | 0.14 | −0.13 |
| 144 | 15.31 | F 95% | −0.24 | −0.38 | 0.14 | −0.16 |
| 145 | 15.42 | F 94% | −0.09 | −0.17 | 0.23 | −0.01 |
| 146 | 15.51 | F 94% | −0.08 | −0.18 | 0.24 | 0.00 |
| 147 | 15.61 | F 95% | −0.17 | −0.34 | 0.21 | −0.10 |
| 148 | 15.79 | F 84% | −0.12 | −0.20 | 0.03 | −0.10 |
| 149 | 15.96 | F 82% | −0.15 | −0.24 | 0.00 | −0.13 |
| 150 | 16.07 | F 83% | −0.10 | −0.13 | 0.11 | −0.04 |
| 151 | 16.33 | F 83% | −0.06 | −0.06 | 0.16 | 0.01 |
| 152 | 16.37 | F 82% | −0.32 | −0.37 | −0.04 | −0.24 |
| 153 | 16.60 | F 82% | −0.16 | −0.15 | 0.10 | −0.07 |
| 154 | 16.74 | F 82% | −0.01 | −0.02 | 0.21 | 0.06 |
| 155 | 16.92 | F 81% | 0.01 | −0.03 | 0.24 | 0.08 |
| 156 | 17.06 | F 79% | 0.03 | 0.04 | 0.30 | 0.12 |
| 157 | 17.21 | F 79% | 0.05 | 0.02 | 0.30 | 0.13 |
| 158 | 17.32 | F 78% | 0.04 | 0.09 | 0.31 | 0.15 |
| 159 | 17.45 | F 78% | 0.02 | 0.07 | 0.27 | 0.12 |
| 160 | 17.67 | F 78% | 0.10 | 0.04 | 0.18 | 0.11 |
| 161 | 17.92 | F 78% | −0.03 | 0.06 | 0.18 | 0.07 |
| 162 | 18.29 | F 84% | −0.02 | −0.31 | −0.02 | −0.12 |

Over the whole mesh, with the branches numbered by frequency at each wave vector:

| Branch | Range (THz) | Mean γ | Its standard deviation | Heat capacity at 300 K (k) | Mostly |
| --- | --- | --- | --- | --- | --- |
| 1 | 0.31i to 0.91 | 2.34 | 12.92 | 0.960 | Hg 76% |
| 2 | 0.13 to 1.11 | 6.18 | 6.81 | 0.999 | Hg 65% |
| 3 | 0.19 to 1.20 | 2.49 | 1.56 | 0.998 | Hg 58% |
| 4 | 0.23 to 1.24 | 2.34 | 1.15 | 0.998 | Hg 53% |
| 5 | 0.31 to 1.44 | 2.10 | 0.77 | 0.998 | Hg 47% |
| 6 | 0.33 to 1.51 | 2.10 | 0.73 | 0.997 | Hg 42% |
| 7 | 0.37 to 1.51 | 2.01 | 0.49 | 0.997 | Xe 52% |
| 8 | 0.46 to 1.53 | 2.01 | 0.47 | 0.997 | Xe 51% |
| 9 | 0.48 to 1.53 | 1.98 | 0.47 | 0.997 | Xe 53% |
| 10 | 0.50 to 1.54 | 2.03 | 0.38 | 0.997 | Xe 55% |
| 11 | 0.58 to 1.56 | 1.97 | 0.43 | 0.997 | Xe 53% |
| 12 | 0.61 to 1.56 | 2.01 | 0.35 | 0.997 | Xe 55% |
| 13 | 0.69 to 1.58 | 2.04 | 0.39 | 0.996 | Xe 55% |
| 14 | 0.71 to 1.59 | 2.13 | 0.42 | 0.996 | Xe 58% |
| 15 | 0.75 to 1.60 | 2.18 | 0.35 | 0.996 | Xe 60% |
| 16 | 0.83 to 1.61 | 2.22 | 0.40 | 0.996 | Xe 62% |
| 17 | 0.88 to 1.61 | 2.21 | 0.45 | 0.996 | Xe 62% |
| 18 | 0.93 to 1.62 | 2.17 | 0.34 | 0.996 | Xe 61% |
| 19 | 0.98 to 1.63 | 2.25 | 0.44 | 0.995 | Xe 61% |
| 20 | 1.02 to 1.64 | 2.24 | 0.36 | 0.995 | Xe 60% |
| 21 | 1.10 to 1.65 | 2.24 | 0.36 | 0.995 | Xe 60% |
| 22 | 1.15 to 1.69 | 2.27 | 0.37 | 0.995 | Xe 61% |
| 23 | 1.19 to 1.73 | 2.30 | 0.33 | 0.995 | Xe 62% |
| 24 | 1.23 to 1.77 | 2.22 | 0.33 | 0.994 | Xe 60% |
| 25 | 1.28 to 1.79 | 2.24 | 0.30 | 0.994 | Xe 61% |
| 26 | 1.35 to 1.81 | 2.20 | 0.31 | 0.994 | Xe 59% |
| 27 | 1.40 to 1.81 | 2.26 | 0.29 | 0.994 | Xe 59% |
| 28 | 1.45 to 1.83 | 2.25 | 0.33 | 0.994 | Xe 56% |
| 29 | 1.48 to 1.87 | 2.26 | 0.34 | 0.993 | Xe 54% |
| 30 | 1.56 to 1.93 | 2.21 | 0.36 | 0.993 | Xe 53% |
| 31 | 1.61 to 1.96 | 2.23 | 0.36 | 0.993 | Xe 53% |
| 32 | 1.64 to 2.02 | 2.32 | 0.33 | 0.993 | Xe 54% |
| 33 | 1.69 to 2.05 | 2.29 | 0.40 | 0.993 | Xe 53% |
| 34 | 1.75 to 2.08 | 2.30 | 0.37 | 0.992 | Xe 50% |
| 35 | 1.76 to 2.08 | 2.30 | 0.42 | 0.992 | Xe 51% |
| 36 | 1.85 to 2.11 | 2.33 | 0.42 | 0.992 | Xe 50% |
| 37 | 1.86 to 2.22 | 2.47 | 0.37 | 0.991 | Xe 52% |
| 38 | 1.91 to 2.25 | 2.61 | 0.33 | 0.991 | Xe 60% |
| 39 | 1.94 to 2.32 | 2.62 | 0.39 | 0.991 | Xe 59% |
| 40 | 1.97 to 2.33 | 2.66 | 0.35 | 0.991 | Xe 59% |
| 41 | 2.01 to 2.34 | 2.67 | 0.34 | 0.990 | Xe 59% |
| 42 | 2.05 to 2.36 | 2.64 | 0.38 | 0.990 | Xe 56% |
| 43 | 2.06 to 2.38 | 2.69 | 0.38 | 0.990 | Xe 57% |
| 44 | 2.09 to 2.39 | 2.70 | 0.40 | 0.990 | Xe 57% |
| 45 | 2.14 to 2.40 | 2.77 | 0.33 | 0.989 | Xe 59% |
| 46 | 2.18 to 2.42 | 2.76 | 0.41 | 0.989 | Xe 59% |
| 47 | 2.19 to 2.43 | 2.79 | 0.35 | 0.989 | Xe 56% |
| 48 | 2.22 to 2.45 | 2.73 | 0.44 | 0.989 | Xe 52% |
| 49 | 2.25 to 2.46 | 2.67 | 0.38 | 0.988 | Xe 53% |
| 50 | 2.29 to 2.50 | 2.47 | 0.30 | 0.988 | Xe 45% |
| 51 | 2.32 to 2.53 | 2.17 | 0.48 | 0.988 | Xe 38% |
| 52 | 2.38 to 2.64 | 2.06 | 0.52 | 0.987 | Hg 44% |
| 53 | 2.46 to 2.89 | 1.94 | 0.51 | 0.986 | Hg 47% |
| 54 | 2.53 to 2.94 | 2.04 | 0.38 | 0.985 | F 50% |
| 55 | 2.58 to 3.13 | 1.83 | 0.45 | 0.984 | F 58% |
| 56 | 2.61 to 3.25 | 1.98 | 0.34 | 0.983 | F 70% |
| 57 | 2.63 to 3.32 | 1.87 | 0.34 | 0.983 | F 68% |
| 58 | 2.68 to 3.37 | 1.80 | 0.41 | 0.982 | F 72% |
| 59 | 2.74 to 3.39 | 1.78 | 0.38 | 0.982 | F 74% |
| 60 | 2.77 to 3.41 | 1.64 | 0.45 | 0.981 | F 76% |
| 61 | 2.80 to 3.42 | 1.67 | 0.40 | 0.980 | F 78% |
| 62 | 2.86 to 3.45 | 1.70 | 0.33 | 0.980 | F 81% |
| 63 | 2.87 to 3.45 | 1.69 | 0.38 | 0.979 | F 82% |
| 64 | 2.91 to 3.48 | 1.71 | 0.37 | 0.979 | F 84% |
| 65 | 2.97 to 3.49 | 1.72 | 0.38 | 0.978 | F 85% |
| 66 | 2.99 to 3.50 | 1.61 | 0.65 | 0.978 | F 85% |
| 67 | 3.04 to 3.51 | 1.69 | 0.30 | 0.977 | F 86% |
| 68 | 3.07 to 3.54 | 1.61 | 0.36 | 0.977 | F 87% |
| 69 | 3.17 to 3.56 | 1.60 | 0.28 | 0.976 | F 87% |
| 70 | 3.19 to 3.60 | 1.56 | 0.29 | 0.975 | F 88% |
| 71 | 3.24 to 3.64 | 1.54 | 0.20 | 0.975 | F 89% |
| 72 | 3.28 to 3.67 | 1.55 | 0.22 | 0.974 | F 90% |
| 73 | 3.47 to 3.74 | 1.44 | 0.24 | 0.973 | F 91% |
| 74 | 3.50 to 3.79 | 1.50 | 0.17 | 0.972 | F 92% |
| 75 | 3.57 to 3.80 | 1.42 | 0.18 | 0.972 | F 93% |
| 76 | 3.58 to 3.81 | 1.44 | 0.18 | 0.971 | F 93% |
| 77 | 3.64 to 3.83 | 1.37 | 0.18 | 0.971 | F 94% |
| 78 | 3.71 to 3.89 | 1.37 | 0.17 | 0.970 | F 94% |
| 79 | 3.72 to 3.95 | 1.33 | 0.17 | 0.969 | F 94% |
| 80 | 3.72 to 4.00 | 1.30 | 0.16 | 0.968 | F 95% |
| 81 | 3.73 to 4.03 | 1.25 | 0.17 | 0.968 | F 95% |
| 82 | 3.83 to 4.08 | 1.22 | 0.21 | 0.967 | F 96% |
| 83 | 3.92 to 4.13 | 1.21 | 0.34 | 0.966 | F 96% |
| 84 | 3.99 to 4.21 | 1.12 | 0.34 | 0.965 | F 95% |
| 85 | 4.13 to 4.35 | 1.25 | 0.68 | 0.963 | F 92% |
| 86 | 4.31 to 4.64 | 0.66 | 0.28 | 0.959 | F 94% |
| 87 | 4.40 to 4.78 | 1.31 | 0.32 | 0.956 | F 92% |
| 88 | 4.45 to 5.36 | 0.91 | 0.24 | 0.953 | F 92% |
| 89 | 4.53 to 5.49 | 0.99 | 0.21 | 0.951 | F 92% |
| 90 | 4.61 to 5.58 | 1.04 | 0.20 | 0.949 | F 92% |
| 91 | 4.79 to 5.69 | 1.04 | 0.28 | 0.945 | F 93% |
| 92 | 4.98 to 5.72 | 0.75 | 0.32 | 0.941 | F 94% |
| 93 | 5.23 to 5.83 | 0.73 | 0.51 | 0.935 | F 95% |
| 94 | 5.32 to 6.02 | 0.78 | 0.38 | 0.931 | F 96% |
| 95 | 5.47 to 6.22 | 0.88 | 0.26 | 0.928 | F 96% |
| 96 | 5.72 to 6.27 | 0.86 | 0.22 | 0.924 | F 96% |
| 97 | 6.22 to 6.47 | 0.61 | 0.35 | 0.919 | F 87% |
| 98 | 6.25 to 6.62 | 0.61 | 0.31 | 0.917 | F 87% |
| 99 | 6.33 to 6.73 | 0.57 | 0.34 | 0.916 | F 85% |
| 100 | 6.36 to 6.74 | 0.53 | 0.31 | 0.914 | F 85% |
| 101 | 6.39 to 6.76 | 0.49 | 0.26 | 0.913 | F 85% |
| 102 | 6.45 to 6.78 | 0.58 | 0.32 | 0.911 | F 87% |
| 103 | 6.47 to 6.84 | 0.59 | 0.39 | 0.910 | F 86% |
| 104 | 6.55 to 6.86 | 0.47 | 0.24 | 0.908 | F 85% |
| 105 | 6.57 to 6.93 | 0.47 | 0.26 | 0.907 | F 86% |
| 106 | 6.68 to 6.94 | 0.42 | 0.19 | 0.906 | F 85% |
| 107 | 6.70 to 6.95 | 0.43 | 0.20 | 0.906 | F 86% |
| 108 | 6.77 to 6.97 | 0.40 | 0.18 | 0.905 | F 85% |
| 109 | 6.82 to 6.99 | 0.41 | 0.20 | 0.904 | F 86% |
| 110 | 6.85 to 7.10 | 0.44 | 0.19 | 0.902 | F 87% |
| 111 | 6.89 to 7.17 | 0.50 | 0.24 | 0.901 | F 87% |
| 112 | 6.91 to 7.19 | 0.59 | 0.30 | 0.900 | F 89% |
| 113 | 6.93 to 7.27 | 0.56 | 0.31 | 0.899 | F 88% |
| 114 | 7.01 to 7.29 | 0.51 | 0.24 | 0.898 | F 88% |
| 115 | 7.02 to 7.34 | 0.55 | 0.31 | 0.897 | F 88% |
| 116 | 7.06 to 7.36 | 0.52 | 0.26 | 0.896 | F 88% |
| 117 | 7.08 to 7.42 | 0.40 | 0.11 | 0.895 | F 87% |
| 118 | 7.15 to 7.49 | 0.40 | 0.10 | 0.894 | F 87% |
| 119 | 7.15 to 7.54 | 0.40 | 0.11 | 0.893 | F 87% |
| 120 | 7.22 to 7.61 | 0.41 | 0.13 | 0.891 | F 87% |
| 121 | 7.25 to 7.64 | 0.40 | 0.12 | 0.890 | F 87% |
| 122 | 7.29 to 7.69 | 0.40 | 0.13 | 0.889 | F 87% |
| 123 | 7.32 to 7.72 | 0.38 | 0.10 | 0.888 | F 87% |
| 124 | 7.35 to 7.74 | 0.46 | 0.23 | 0.887 | F 88% |
| 125 | 7.44 to 7.84 | 0.60 | 0.36 | 0.884 | F 91% |
| 126 | 7.73 to 8.23 | 0.73 | 0.07 | 0.876 | F 91% |
| 127 | 9.22 to 12.77 | −1.14 | 0.40 | 0.766 | F 99% |
| 128 | 10.07 to 12.88 | −1.11 | 0.32 | 0.750 | F 97% |
| 129 | 11.20 to 13.10 | −1.04 | 0.29 | 0.727 | F 96% |
| 130 | 12.35 to 13.32 | −0.91 | 0.21 | 0.708 | F 96% |
| 131 | 12.93 to 13.75 | −0.61 | 0.08 | 0.688 | F 96% |
| 132 | 13.79 to 14.11 | −0.74 | 0.15 | 0.674 | F 87% |
| 133 | 13.94 to 14.48 | −0.53 | 0.24 | 0.666 | F 86% |
| 134 | 14.06 to 14.66 | −0.63 | 0.23 | 0.658 | F 88% |
| 135 | 14.18 to 15.02 | −0.51 | 0.31 | 0.652 | F 85% |
| 136 | 14.30 to 15.09 | −0.51 | 0.31 | 0.646 | F 86% |
| 137 | 14.46 to 15.10 | −0.38 | 0.30 | 0.642 | F 86% |
| 138 | 14.64 to 15.11 | −0.13 | 0.21 | 0.637 | F 84% |
| 139 | 14.72 to 15.12 | 0.01 | 0.16 | 0.633 | F 87% |
| 140 | 14.77 to 15.13 | 0.10 | 0.10 | 0.631 | F 88% |
| 141 | 14.82 to 15.15 | 0.10 | 0.11 | 0.630 | F 89% |
| 142 | 14.96 to 15.22 | 0.11 | 0.11 | 0.629 | F 91% |
| 143 | 14.98 to 15.26 | 0.12 | 0.10 | 0.628 | F 92% |
| 144 | 15.09 to 15.32 | 0.14 | 0.08 | 0.627 | F 95% |
| 145 | 15.10 to 15.39 | 0.15 | 0.08 | 0.626 | F 95% |
| 146 | 15.15 to 15.51 | 0.16 | 0.06 | 0.625 | F 97% |
| 147 | 15.15 to 15.58 | 0.14 | 0.08 | 0.624 | F 96% |
| 148 | 15.16 to 15.76 | 0.14 | 0.09 | 0.623 | F 95% |
| 149 | 15.16 to 15.92 | 0.14 | 0.12 | 0.621 | F 94% |
| 150 | 15.19 to 16.01 | 0.14 | 0.10 | 0.620 | F 92% |
| 151 | 15.22 to 16.16 | 0.10 | 0.10 | 0.618 | F 89% |
| 152 | 15.25 to 16.31 | 0.12 | 0.10 | 0.615 | F 90% |
| 153 | 15.26 to 16.51 | 0.16 | 0.07 | 0.614 | F 91% |
| 154 | 15.27 to 16.74 | 0.14 | 0.06 | 0.611 | F 89% |
| 155 | 15.28 to 16.88 | 0.13 | 0.04 | 0.609 | F 86% |
| 156 | 15.31 to 16.97 | 0.12 | 0.05 | 0.607 | F 84% |
| 157 | 15.32 to 17.02 | 0.13 | 0.03 | 0.606 | F 83% |
| 158 | 15.37 to 17.22 | 0.12 | 0.04 | 0.604 | F 84% |
| 159 | 15.39 to 17.30 | 0.16 | 0.05 | 0.603 | F 83% |
| 160 | 15.41 to 17.49 | −0.02 | 0.15 | 0.600 | F 87% |
| 161 | 15.74 to 17.72 | −0.19 | 0.13 | 0.591 | F 86% |
| 162 | 17.29 to 18.24 | −0.12 | 0.01 | 0.542 | F 85% |

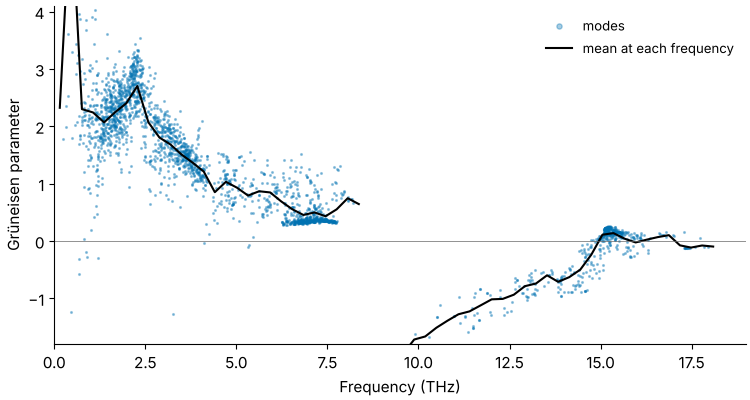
The volume Grüneisen parameters of 2,500 modes of S7 picked at random from the mesh, of which 28 lie outside the plot. A positive one softens as the crystal swells. Modes with a negative one hold 7.5% of the heat capacity at 300 K.

#### Expansion to first order

Warming at a fixed cell builds up a thermal pressure, positive in compression, whose slope with temperature is Σ c·γᵢ/V over the modes, where c is a mode's heat capacity. Letting the cell yield turns that into α = S·Σ c·γ/V. At 300 K, Cv = 2.6694 k per atom and V = 18.442 Å³ per atom, so Cv/V = 1.9985 MPa/K.

| Direction | γ, weighted by heat capacity | Thermal pressure's slope (MPa/K) | α (10⁻⁶/K) |
| --- | --- | --- | --- |
| xx | 1.616 | 3.230 | 99.25 |
| yy | 1.347 | 2.692 | 67.42 |
| zz | 1.050 | 2.097 | 3.26 |
| yz | −0.012 | −0.024 | −9.64 |
| xz | 0.002 | 0.004 | 1.19 |
| xy | 0.012 | 0.023 | 2.42 |

The first three add up to a volume coefficient of 169.9×10⁻⁶/K, and the shears are engineering strains. The tensor's principal values are 2.9, 67.7, 99.3×10⁻⁶/K. Zero-point motion alone swells the static cell by 0.94% in volume. The heat capacity at constant pressure adds T·V·α·C·α, which is 0.2040 k per atom at 300 K.

| T (K) | γ = αBV/Cv | α along a (10⁻⁶/K) | along b | along c | α volume | Volume over the static one (%) | Cp (J/(K mol of atoms)) |
| --- | --- | --- | --- | --- | --- | --- | --- |
| 30 | 2.332 | 46.09 | 15.96 | 4.87 | 66.87 | 1.012 | 5.357 |
| 40 | 2.257 | 58.12 | 27.07 | 5.59 | 90.68 | 1.091 | 7.530 |
| 50 | 2.186 | 67.07 | 36.22 | 5.44 | 108.59 | 1.191 | 9.349 |
| 75 | 2.021 | 80.88 | 51.51 | 4.23 | 136.42 | 1.502 | 12.817 |
| 100 | 1.888 | 88.11 | 59.66 | 3.31 | 150.84 | 1.863 | 15.291 |
| 125 | 1.779 | 92.20 | 63.85 | 2.88 | 158.68 | 2.250 | 17.192 |
| 150 | 1.689 | 94.67 | 65.93 | 2.78 | 163.11 | 2.653 | 18.730 |
| 200 | 1.558 | 97.30 | 67.37 | 2.97 | 167.36 | 3.481 | 21.059 |
| 250 | 1.475 | 98.56 | 67.55 | 3.29 | 169.10 | 4.323 | 22.697 |
| 300 | 1.423 | 99.25 | 67.41 | 3.57 | 169.93 | 5.170 | 23.892 |

Under 30 K the mesh is too coarse for the few modes that count. By 350 K the strain from warming has passed 1.7% in the mean or 3% in one direction, and a theory of first order gives no value.

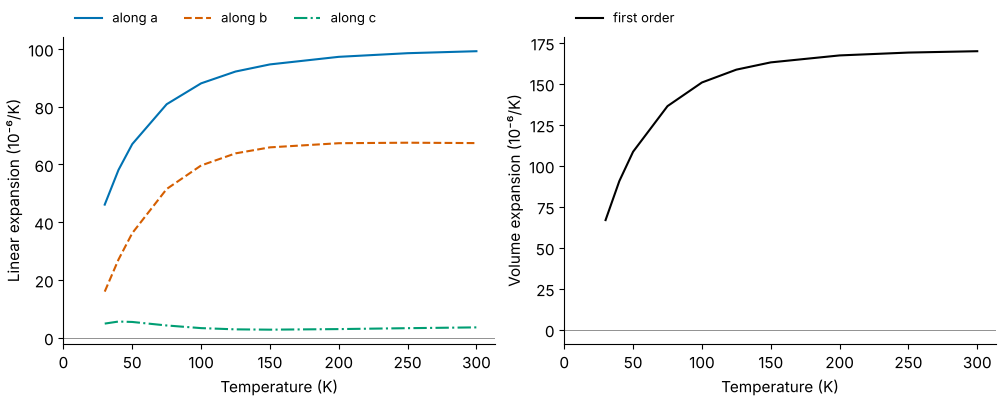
The coefficients of thermal expansion of S7, along the conventional cell's axes to first order (left) and of its volume (right). The first-order curves end before the strain from warming passes 1.7% in the mean or 3% in one direction.

#### The quasi-harmonic approximation over volume

At each of these volumes the cell's shape and the atoms were relaxed in the static potential, and the phonons were calculated again. Energies are in meV per atom, the static one being measured from the static minimum.

| Change (%) | Volume (Å³/atom) | Static energy | Static pressure (GPa) | Lowest mode (THz) | Mean (THz) | Phonons' free energy at 0 K | 300 K | 600 K | 900 K | In the fit |
| --- | --- | --- | --- | --- | --- | --- | --- | --- | --- | --- |
| −3.5 | 17.796 | 1.22 | 0.626 | 0.73i | 6.283 | 38.98 | −19.76 | −154.47 | −328.08 | no |
| −2.0 | 18.073 | 0.39 | 0.338 | 0.90i | 6.235 | 38.68 | −21.25 | −157.36 | −332.37 | no |
| −1.0 | 18.257 | 0.10 | 0.173 | 0.30i | 6.216 | 38.56 | −22.35 | −159.76 | −336.14 | no |
| 0.0 | 18.442 | 0.00 | 0.000 | 0.31i | 6.188 | 38.39 | −23.22 | −161.49 | −338.72 | no |
| 1.0 | 18.626 | 0.09 | −0.161 | 0.43i | 6.158 | 38.20 | −24.23 | −163.48 | −341.68 | no |
| 2.0 | 18.810 | 0.37 | −0.310 | 0.78i | 6.124 | 38.00 | −25.22 | −165.35 | −344.40 | no |
| 3.5 | 19.087 | 1.08 | −0.511 | 0.51i | 6.096 | 37.82 | −26.36 | −167.71 | −348.03 | no |
| 5.0 | 19.364 | 2.13 | −0.710 | 0.86i | 6.035 | 37.45 | −27.93 | −170.40 | −351.67 | no |
| 7.0 | 19.733 | 3.97 | −0.898 | 0.83i | 5.990 | 37.17 | −29.91 | −174.54 | −358.05 | no |
| 9.5 | 20.194 | 6.88 | −1.114 | 0.92i | 5.928 | 36.78 | −32.23 | −179.03 | −364.65 | no |

Modes that are imaginary or under 0.1 THz are left out of the sums, and take their entropy with them. So the fit uses the longest run of volumes round the static one in which a real lowest mode keeps a third of its frequency, the share that is left out changes by under 0.05%, the cell relaxed, and the results lie on smooth curves.

Fewer than five volumes remain, or the least free energy lies outside them even at 0 K, so this route gives no value.

#### Error bars

The first-order calculation was repeated with a supercell of 1728 atoms, a mesh of 12×12×2 and strains of ±1.0%. Its lowest mode is 0.69i THz. At 300 K the two runs give the following.

| Run | α along a (10⁻⁶/K) | along b | along c | α volume | γ = αBV/Cv | Static B (GPa) | Cp (J/(K mol of atoms)) | Entropy (J/(K mol of atoms)) |
| --- | --- | --- | --- | --- | --- | --- | --- | --- |
| Main | 99.25 | 67.41 | 3.57 | 169.93 | 1.42 | 16.73 | 23.89 | 35.56 |
| Repeated | 106.26 | 61.76 | 4.04 | 171.87 | 1.44 | 16.71 | 23.94 | 35.53 |

| Value | Source | Arithmetic | Change |
| --- | --- | --- | --- |
| Volume expansion, first order (10⁻⁶/K) | supercell, mesh and strain | 171.87 − 169.93 | 1.94 |
| Grüneisen parameter, αBV/Cv | supercell, mesh and strain | 1.44 − 1.42 | 0.02 |
| Cp (J/(K mol of atoms)) | supercell, mesh and strain | 23.94 − 23.89 | 0.05 |
| Cp (J/(K mol of atoms)) | the expansion's bar | 2 × 1.94/169.93 × 1.70, which is Cp − Cv | 0.04 |
| Vibrational entropy (J/(K mol of atoms)) | supercell, mesh and strain | 35.53 − 35.56 | −0.03 |
| Static bulk modulus (GPa) | supercell, mesh and strain | 16.71 − 16.73 | −0.02 |

A value's bar is the root of the sum of the squares of its changes, and at least one in the last place that is printed.

### The polymorph's values

| At 300 K | Value | Error bar | The bar covers |
| --- | --- | --- | --- |
| Volume expansion, first order (10⁻⁶/K) | 169.9 | ±1.9 | supercell, mesh and strain |
| Grüneisen parameter, αBV/Cv | 1.42 | ±0.02 | supercell, mesh and strain |
| Cp (J/(K mol of atoms)) | 23.89 | ±0.06 | supercell, mesh and strain; the expansion's bar |
| Vibrational entropy (J/(K mol of atoms)) | 35.56 | ±0.03 | supercell, mesh and strain |
| Static bulk modulus (GPa) | 16.7 | ±0.1 | supercell, mesh and strain |
| Cp (J/(g K)) | 0.373 | ±0.001 | supercell, mesh and strain; the expansion's bar |
| Debye temperature of the hot limit, from the mean square frequency (K) | 495 | not calculated | nothing |

The linear expansion of S7 at 300 K, to first order and in 10⁻⁶/K, is:

| Run | Along a | Along b | Along c | Least principal value | Middle | Greatest |
| --- | --- | --- | --- | --- | --- | --- |
| Main | 99.2 | 67.4 | 3.6 | 2.9 | 67.7 | 99.3 |
| Repeated with other settings | 106.3 | 61.8 | 4.0 | 3.4 | 62.1 | 106.3 |

As a test, six supercells were drawn from the harmonic phonons' own distribution of displacements, with zero-point motion. This is the rms force that the harmonic constants miss in them, as a share of the whole, at the first of 100, 300 and 600 K where it passes 40%. The test's supercell is smaller than the phonons', and has harmonic constants of its own. A large share need not shift an element's mean frequency much.

| T (K) | All atoms of S7 | F | Xe | Hg |
| --- | --- | --- | --- | --- |
| 300 | 33% | 36% | 22% | 42% |
| 600 | 58% | 60% | 33% | 71% |

No bar covers anharmonicity beyond the quasi-harmonic level or the functional's error. For S7 the route over volume gave too little to compare with, so the expansion's bar lacks the two theories' difference, which may be its largest part. With the force constants interpolated between the supercell's own wave vectors, S7 has imaginary modes down to 0.33i THz, which are left out of any sum that meets them. At q = (1/2, 1/2, 0) in the conventional cell's reciprocal axes, interpolation gives 0.33i THz, and a supercell that holds that wave vector gives 0.14i THz. So the potential has a weak instability there, and values that hang on the lowest modes are unsure. In S7 58% of the rms force at 600 K isn't harmonic, so its values at that temperature and above are rough. For Hg in S7 42% of the rms force isn't harmonic at 300 K, so that element's motion is rough from there. No separate long-range electric term is added to the phonons, so the splitting of longitudinal from transverse optical modes is missing at Γ and rough near it. Values above room temperature assume that the phase survives.

## Thermal conductivity of the lattice of polymorph S7

The phonons here are calculated in the learned interatomic potential that was used for the structure search.

Phonons carry heat in two ways. Each mode travels as a particle until it is scattered, which gives κ = Σ c·v·v·τ/V from its heat capacity c, group velocity v and lifetime τ. Where branches lie closer together than their widths, heat also passes between them like a wave. That second part, the coherence, comes from the terms of the Green–Kubo formula that join two different branches at one wave vector, each weighted by a Lorentzian of their difference in frequency with the sum of their widths. It is negligible in simple crystals, but its share grows with temperature, and it can dominate in large or soft cells. Both need the modes' widths, and so the cubic part of the energy.

### Polymorph S7

The structure (54 atoms in the primitive cell) is at rest in the potential, and its harmonic constants come from a supercell of 3564 atoms.

#### How anharmonic it is

Six supercells were drawn at each temperature from the harmonic phonons' own distribution of displacements, with zero-point motion and without modes under 0.3 THz. The measure is the rms of the force that the harmonic constants miss, over the rms of the whole force. The test's supercell is smaller than the phonons', and has harmonic constants of its own. Perturbation theory is taken here to be rough where that passes 0.4.

| T (K) | All atoms | F | Xe | Hg |
| --- | --- | --- | --- | --- |
| 100 | 0.201 | 0.207 | 0.166 | 0.240 |
| 300 | 0.331 | 0.358 | 0.221 | 0.417 |
| 600 | 0.576 | 0.604 | 0.327 | 0.711 |

#### Third-order force constants

Each atom of the primitive cell was moved by ±0.03 Å along each axis, together with each atom within 5.87 Å of it, in a supercell of 486 atoms. That took 86,616 supercells. From the force F on a third atom, Φ = −[F(+,+) − F(+,−) − F(−,+) + F(−,−)]/(4h²), where h is the step. The constants were kept for the 57,840 ordered sets of three atoms, the first in the primitive cell, that all lie within that range of one another. They should not depend on the order of the three, and averaging over the orders changed them by 0.80%. They should also sum to zero over any one atom, since moving the whole crystal costs nothing. The cut-off breaks that rule slightly, and restoring it changed them by 0.66%.

#### Widths

A mode decays into two others, or merges with one, at a rate given by the golden rule, and its width is that rate over 2π. The sum runs over a mesh of 126 wave vectors, of which 64 are distinct, with tetrahedra for the conservation of energy. Natural isotopes add a width that doesn't depend on temperature. Widths here are full widths in THz, and a lifetime is τ = 1/(2π × width). These are the optical modes at Γ. The rule fails for a mode that is wider than its frequency, and overstates the isotopes' width in a flat branch. No separate long-range electric term is added to the phonons, so the splitting of longitudinal from transverse optical modes is missing at Γ and rough near it.

| Mode | THz | Width at 100 K | 300 K | 600 K | From isotopes | Lifetime at 300 K (ps) |
| --- | --- | --- | --- | --- | --- | --- |
| 4 | 0.22 | 0.0023 | 0.0074 | 0.0150 | 0.0000 | 21.4 |
| 5 | 0.24 | 0.0029 | 0.0092 | 0.0184 | 0.0000 | 17.4 |
| 6 | 0.28 | 0.0028 | 0.0091 | 0.0183 | 0.0000 | 17.6 |
| 7 | 0.29 | 0.0025 | 0.0082 | 0.0165 | 0.0000 | 19.4 |
| 8 | 0.48 | 0.0151 | 0.0479 | 0.0963 | 0.0000 | 3.32 |
| 9 | 0.50 | 0.0038 | 0.0122 | 0.0246 | 0.0000 | 13.1 |
| 10 | 0.52 | 0.0080 | 0.0258 | 0.0519 | 0.0000 | 6.17 |
| 11 | 0.53 | 0.0072 | 0.0232 | 0.0468 | 0.0000 | 6.86 |
| 12 | 0.54 | 0.0069 | 0.0224 | 0.0452 | 0.0000 | 7.09 |
| 13 | 0.59 | 0.0119 | 0.0371 | 0.0744 | 0.0000 | 4.29 |
| 14 | 0.74 | 0.0198 | 0.0626 | 0.1260 | 0.0000 | 2.54 |
| 15 | 0.76 | 0.0179 | 0.0579 | 0.1167 | 0.0000 | 2.75 |
| 16 | 0.80 | 0.0182 | 0.0581 | 0.1170 | 0.0000 | 2.74 |
| 17 | 0.83 | 0.0162 | 0.0520 | 0.1047 | 0.0000 | 3.06 |
| 18 | 0.99 | 0.0241 | 0.0776 | 0.1564 | 0.0000 | 2.05 |
| 19 | 1.03 | 0.0197 | 0.0637 | 0.1283 | 0.0001 | 2.50 |
| 20 | 1.06 | 0.0172 | 0.0559 | 0.1128 | 0.0001 | 2.84 |
| 21 | 1.07 | 0.0244 | 0.0778 | 0.1568 | 0.0001 | 2.04 |
| 22 | 1.10 | 0.0167 | 0.0534 | 0.1076 | 0.0001 | 2.98 |
| 23 | 1.10 | 0.0280 | 0.0877 | 0.1764 | 0.0001 | 1.81 |
| 24 | 1.25 | 0.0370 | 0.1169 | 0.2352 | 0.0001 | 1.36 |
| 25 | 1.30 | 0.0459 | 0.1445 | 0.2908 | 0.0001 | 1.10 |
| 26 | 1.34 | 0.0389 | 0.1237 | 0.2491 | 0.0002 | 1.28 |
| 27 | 1.37 | 0.0231 | 0.0755 | 0.1524 | 0.0003 | 2.10 |
| 28 | 1.47 | 0.0341 | 0.1087 | 0.2190 | 0.0003 | 1.46 |
| 29 | 1.51 | 0.0425 | 0.1336 | 0.2685 | 0.0003 | 1.19 |
| 30 | 1.56 | 0.0467 | 0.1500 | 0.3023 | 0.0002 | 1.06 |
| 31 | 1.59 | 0.0367 | 0.1174 | 0.2364 | 0.0005 | 1.35 |
| 32 | 1.62 | 0.0254 | 0.0839 | 0.1697 | 0.0003 | 1.89 |
| 33 | 1.63 | 0.0407 | 0.1333 | 0.2694 | 0.0003 | 1.19 |
| 34 | 1.76 | 0.0501 | 0.1612 | 0.3249 | 0.0005 | 0.985 |
| 35 | 1.79 | 0.0742 | 0.2344 | 0.4717 | 0.0004 | 0.678 |
| 36 | 1.83 | 0.0594 | 0.1885 | 0.3799 | 0.0005 | 0.842 |
| 37 | 1.88 | 0.0402 | 0.1293 | 0.2606 | 0.0005 | 1.23 |
| 38 | 1.90 | 0.0641 | 0.2039 | 0.4108 | 0.0004 | 0.779 |
| 39 | 1.97 | 0.0629 | 0.1971 | 0.3963 | 0.0005 | 0.805 |
| 40 | 1.97 | 0.0506 | 0.1630 | 0.3286 | 0.0004 | 0.974 |
| 41 | 2.01 | 0.0473 | 0.1532 | 0.3091 | 0.0003 | 1.04 |
| 42 | 2.04 | 0.0533 | 0.1722 | 0.3470 | 0.0005 | 0.922 |
| 43 | 2.07 | 0.0415 | 0.1344 | 0.2708 | 0.0006 | 1.18 |
| 44 | 2.16 | 0.0768 | 0.2394 | 0.4808 | 0.0009 | 0.662 |
| 45 | 2.18 | 0.1706 | 0.5230 | 1.0491 | 0.0007 | 0.304 |
| 46 | 2.21 | 0.1722 | 0.5310 | 1.0663 | 0.0003 | 0.300 |
| 47 | 2.26 | 0.1692 | 0.5181 | 1.0390 | 0.0008 | 0.307 |
| 48 | 2.34 | 0.1171 | 0.3607 | 0.7236 | 0.0006 | 0.441 |
| 49 | 2.46 | 0.1423 | 0.4401 | 0.8834 | 0.0001 | 0.362 |
| 50 | 2.49 | 0.0794 | 0.2462 | 0.4942 | 0.0003 | 0.646 |
| 51 | 2.51 | 0.1942 | 0.6032 | 1.2114 | 0.0002 | 0.264 |
| 52 | 2.55 | 0.2279 | 0.7021 | 1.4089 | 0.0001 | 0.227 |
| 53 | 2.60 | 0.1257 | 0.3882 | 0.7790 | 0.0001 | 0.410 |
| 54 | 2.62 | 0.0773 | 0.2384 | 0.4783 | 0.0000 | 0.668 |
| 55 | 2.66 | 0.0520 | 0.1562 | 0.3125 | 0.0001 | 1.02 |
| 56 | 2.68 | 0.0251 | 0.0777 | 0.1561 | 0.0000 | 2.05 |
| 57 | 2.70 | 0.0438 | 0.1292 | 0.2580 | 0.0001 | 1.23 |
| 58 | 2.76 | 0.0589 | 0.1818 | 0.3648 | 0.0001 | 0.875 |
| 59 | 2.79 | 0.0348 | 0.1078 | 0.2164 | 0.0000 | 1.48 |
| 60 | 2.88 | 0.1008 | 0.3129 | 0.6285 | 0.0001 | 0.509 |
| 61 | 2.92 | 0.0636 | 0.1973 | 0.3963 | 0.0001 | 0.806 |
| 62 | 2.93 | 0.1764 | 0.5596 | 1.1265 | 0.0001 | 0.284 |
| 63 | 2.99 | 0.1806 | 0.5670 | 1.1404 | 0.0001 | 0.281 |
| 64 | 3.03 | 0.1837 | 0.5778 | 1.1627 | 0.0001 | 0.275 |
| 65 | 3.06 | 0.0917 | 0.2828 | 0.5679 | 0.0001 | 0.563 |
| 66 | 3.11 | 0.1679 | 0.5210 | 1.0469 | 0.0001 | 0.305 |
| 67 | 3.20 | 0.1307 | 0.3976 | 0.7971 | 0.0001 | 0.400 |
| 68 | 3.25 | 0.2248 | 0.6851 | 1.3736 | 0.0000 | 0.232 |
| 69 | 3.28 | 0.3826 | 1.1639 | 2.3332 | 0.0000 | 0.137 |
| 70 | 3.33 | 0.1822 | 0.5556 | 1.1142 | 0.0001 | 0.286 |
| 71 | 3.40 | 0.1934 | 0.5903 | 1.1838 | 0.0000 | 0.270 |
| 72 | 3.45 | 0.1307 | 0.3991 | 0.8006 | 0.0000 | 0.399 |
| 73 | 3.52 | 0.1728 | 0.5268 | 1.0566 | 0.0000 | 0.302 |
| 74 | 3.56 | 0.1219 | 0.3753 | 0.7537 | 0.0000 | 0.424 |
| 75 | 3.63 | 0.2552 | 0.7716 | 1.5460 | 0.0000 | 0.206 |
| 76 | 3.67 | 0.1256 | 0.3856 | 0.7741 | 0.0000 | 0.413 |
| 77 | 3.72 | 0.2409 | 0.7289 | 1.4607 | 0.0000 | 0.218 |
| 78 | 3.76 | 0.5408 | 1.6329 | 3.2705 | 0.0000 | 0.0975 |
| 79 | 3.79 | 0.1577 | 0.4827 | 0.9689 | 0.0000 | 0.330 |
| 80 | 3.81 | 0.1411 | 0.4338 | 0.8712 | 0.0000 | 0.367 |
| 81 | 3.92 | 0.1847 | 0.5559 | 1.1137 | 0.0000 | 0.286 |
| 82 | 4.02 | 0.1560 | 0.4787 | 0.9614 | 0.0000 | 0.332 |
| 83 | 4.11 | 0.1308 | 0.4084 | 0.8218 | 0.0000 | 0.390 |
| 84 | 4.18 | 0.1462 | 0.4533 | 0.9108 | 0.0000 | 0.351 |
| 85 | 4.25 | 0.3347 | 1.0332 | 2.0755 | 0.0000 | 0.154 |
| 86 | 4.29 | 0.4112 | 1.2647 | 2.5396 | 0.0000 | 0.126 |
| 87 | 4.37 | 0.2760 | 0.8680 | 1.7477 | 0.0000 | 0.183 |
| 88 | 4.42 | 0.3521 | 1.0373 | 2.0726 | 0.0000 | 0.153 |
| 89 | 4.42 | 0.2553 | 0.8233 | 1.6630 | 0.0000 | 0.193 |
| 90 | 4.60 | 0.1949 | 0.5763 | 1.1521 | 0.0000 | 0.276 |
| 91 | 4.61 | 0.2360 | 0.7358 | 1.4803 | 0.0000 | 0.216 |
| 92 | 4.95 | 0.2458 | 0.7229 | 1.4446 | 0.0001 | 0.220 |
| 93 | 5.48 | 0.2642 | 0.7478 | 1.4881 | 0.0000 | 0.213 |
| 94 | 6.06 | 0.7327 | 2.1757 | 4.3508 | 0.0000 | 0.0732 |
| 95 | 6.09 | 0.3512 | 1.0079 | 2.0113 | 0.0000 | 0.158 |
| 96 | 6.27 | 0.0765 | 0.2189 | 0.4367 | 0.0002 | 0.726 |
| 97 | 6.27 | 0.1855 | 0.5297 | 1.0565 | 0.0001 | 0.300 |
| 98 | 6.28 | 0.2179 | 0.6142 | 1.2230 | 0.0001 | 0.259 |
| 99 | 6.31 | 0.0585 | 0.1658 | 0.3305 | 0.0001 | 0.959 |
| 100 | 6.33 | 0.1159 | 0.3261 | 0.6496 | 0.0001 | 0.488 |
| 101 | 6.34 | 0.1084 | 0.3038 | 0.6048 | 0.0001 | 0.524 |
| 102 | 6.40 | 0.0430 | 0.1182 | 0.2346 | 0.0003 | 1.34 |
| 103 | 6.43 | 0.0273 | 0.0745 | 0.1477 | 0.0002 | 2.13 |
| 104 | 6.53 | 0.0423 | 0.1142 | 0.2263 | 0.0002 | 1.39 |
| 105 | 6.56 | 0.0426 | 0.1138 | 0.2252 | 0.0003 | 1.39 |
| 106 | 6.68 | 0.0546 | 0.1447 | 0.2859 | 0.0004 | 1.10 |
| 107 | 6.70 | 0.0684 | 0.1792 | 0.3536 | 0.0003 | 0.887 |
| 108 | 6.77 | 0.2794 | 0.8181 | 1.6457 | 0.0000 | 0.195 |
| 109 | 6.82 | 0.1121 | 0.2903 | 0.5720 | 0.0005 | 0.547 |
| 110 | 6.85 | 0.0874 | 0.2322 | 0.4596 | 0.0003 | 0.685 |
| 111 | 6.95 | 0.1551 | 0.3953 | 0.7771 | 0.0004 | 0.402 |
| 112 | 6.99 | 0.1438 | 0.3667 | 0.7211 | 0.0004 | 0.434 |
| 113 | 7.06 | 0.1269 | 0.3235 | 0.6361 | 0.0004 | 0.491 |
| 114 | 7.13 | 0.1209 | 0.3068 | 0.6030 | 0.0003 | 0.518 |
| 115 | 7.14 | 0.0992 | 0.2528 | 0.4972 | 0.0005 | 0.628 |
| 116 | 7.18 | 0.2748 | 0.8028 | 1.6170 | 0.0000 | 0.198 |
| 117 | 7.21 | 0.0584 | 0.1488 | 0.2926 | 0.0003 | 1.07 |
| 118 | 7.25 | 0.1164 | 0.2977 | 0.5862 | 0.0003 | 0.534 |
| 119 | 7.26 | 0.0379 | 0.0953 | 0.1872 | 0.0002 | 1.67 |
| 120 | 7.30 | 0.1297 | 0.3269 | 0.6423 | 0.0003 | 0.486 |
| 121 | 7.34 | 0.0726 | 0.1822 | 0.3577 | 0.0003 | 0.872 |
| 122 | 7.42 | 0.0368 | 0.0923 | 0.1812 | 0.0004 | 1.72 |
| 123 | 7.46 | 0.0210 | 0.0528 | 0.1039 | 0.0005 | 2.98 |
| 124 | 7.57 | 0.3034 | 0.8578 | 1.7186 | 0.0000 | 0.186 |
| 125 | 7.84 | 0.2818 | 0.7845 | 1.5679 | 0.0000 | 0.203 |
| 126 | 7.96 | 0.3128 | 0.8116 | 1.6035 | 0.0002 | 0.196 |
| 127 | 9.18 | 0.3423 | 1.1219 | 2.2890 | 0.0000 | 0.142 |
| 128 | 10.03 | 0.4199 | 1.3556 | 2.7522 | 0.0000 | 0.117 |
| 129 | 11.16 | 0.4922 | 1.4484 | 2.9047 | 0.0000 | 0.110 |
| 130 | 12.32 | 0.3240 | 0.9106 | 1.8167 | 0.0000 | 0.175 |
| 131 | 13.46 | 0.2665 | 0.7757 | 1.5519 | 0.0000 | 0.205 |
| 132 | 13.95 | 0.1428 | 0.3761 | 0.7413 | 0.0005 | 0.423 |
| 133 | 14.34 | 0.1807 | 0.4586 | 0.8991 | 0.0002 | 0.347 |
| 134 | 14.65 | 0.1053 | 0.2502 | 0.4854 | 0.0000 | 0.636 |
| 135 | 15.02 | 0.1758 | 0.4458 | 0.8718 | 0.0003 | 0.357 |
| 136 | 15.10 | 0.0125 | 0.0266 | 0.0506 | 0.0001 | 5.97 |
| 137 | 15.10 | 0.0133 | 0.0281 | 0.0535 | 0.0001 | 5.64 |
| 138 | 15.11 | 0.0107 | 0.0193 | 0.0358 | 0.0000 | 8.22 |
| 139 | 15.11 | 0.0103 | 0.0185 | 0.0343 | 0.0001 | 8.56 |
| 140 | 15.12 | 0.0077 | 0.0149 | 0.0279 | 0.0002 | 10.5 |
| 141 | 15.16 | 0.0142 | 0.0366 | 0.0717 | 0.0003 | 4.31 |
| 142 | 15.20 | 0.0193 | 0.0489 | 0.0956 | 0.0003 | 3.23 |
| 143 | 15.28 | 0.1456 | 0.3772 | 0.7388 | 0.0004 | 0.421 |
| 144 | 15.31 | 0.1225 | 0.3116 | 0.6086 | 0.0004 | 0.510 |
| 145 | 15.42 | 0.0777 | 0.2009 | 0.3932 | 0.0008 | 0.789 |
| 146 | 15.51 | 0.0775 | 0.1831 | 0.3537 | 0.0006 | 0.867 |
| 147 | 15.61 | 0.1244 | 0.2908 | 0.5607 | 0.0001 | 0.547 |
| 148 | 15.79 | 0.0581 | 0.1441 | 0.2804 | 0.0011 | 1.10 |
| 149 | 15.96 | 0.0566 | 0.1361 | 0.2633 | 0.0009 | 1.16 |
| 150 | 16.07 | 0.0782 | 0.2009 | 0.3928 | 0.0008 | 0.789 |
| 151 | 16.33 | 0.0785 | 0.2080 | 0.4085 | 0.0005 | 0.763 |
| 152 | 16.37 | 0.0935 | 0.2095 | 0.4008 | 0.0005 | 0.758 |
| 153 | 16.60 | 0.0838 | 0.2016 | 0.3897 | 0.0003 | 0.788 |
| 154 | 16.74 | 0.0675 | 0.1646 | 0.3190 | 0.0002 | 0.965 |
| 155 | 16.92 | 0.0636 | 0.1499 | 0.2888 | 0.0001 | 1.06 |
| 156 | 17.06 | 0.0419 | 0.0996 | 0.1921 | 0.0001 | 1.60 |
| 157 | 17.21 | 0.0279 | 0.0655 | 0.1259 | 0.0001 | 2.43 |
| 158 | 17.32 | 0.0176 | 0.0411 | 0.0791 | 0.0001 | 3.86 |
| 159 | 17.45 | 0.0139 | 0.0318 | 0.0609 | 0.0001 | 4.99 |
| 160 | 17.67 | 0.0095 | 0.0216 | 0.0412 | 0.0000 | 7.37 |
| 161 | 17.92 | 0.0086 | 0.0185 | 0.0351 | 0.0000 | 8.59 |
| 162 | 18.29 | 0.0728 | 0.1594 | 0.3030 | 0.0000 | 0.998 |

Over the whole mesh at 300 K, with the branches numbered by frequency and the means weighted by heat capacity:

| Branch | Mean THz | Heat capacity (kJ/(m³ K)) | Mean speed (km/s) | Mean width (THz) | Particle conductivity (mW/(m K)) |
| --- | --- | --- | --- | --- | --- |
| 1 | 0.64 | 13.5 | 0.722 | 0.2846 | 3.8 |
| 2 | 0.78 | 13.5 | 0.803 | 0.3309 | 7.4 |
| 3 | 0.92 | 13.7 | 0.649 | 0.1697 | 13.3 |
| 4 | 0.97 | 13.8 | 0.712 | 0.1687 | 8.3 |
| 5 | 1.02 | 13.8 | 0.722 | 0.1551 | 10.7 |
| 6 | 1.06 | 13.8 | 0.787 | 0.1171 | 8.2 |
| 7 | 1.10 | 13.8 | 0.780 | 0.0951 | 8.6 |
| 8 | 1.13 | 13.8 | 0.738 | 0.1009 | 10.2 |
| 9 | 1.16 | 13.8 | 0.711 | 0.1093 | 5.9 |
| 10 | 1.19 | 13.8 | 0.674 | 0.1187 | 6.0 |
| 11 | 1.22 | 13.8 | 0.717 | 0.1154 | 6.0 |
| 12 | 1.26 | 13.8 | 0.725 | 0.1237 | 7.1 |
| 13 | 1.29 | 13.8 | 0.651 | 0.1283 | 4.4 |
| 14 | 1.32 | 13.8 | 0.764 | 0.1338 | 6.1 |
| 15 | 1.35 | 13.8 | 0.653 | 0.1196 | 4.5 |
| 16 | 1.38 | 13.8 | 0.613 | 0.1399 | 3.6 |
| 17 | 1.41 | 13.8 | 0.534 | 0.1477 | 3.3 |
| 18 | 1.44 | 13.8 | 0.522 | 0.1678 | 2.1 |
| 19 | 1.47 | 13.8 | 0.523 | 0.1468 | 3.0 |
| 20 | 1.50 | 13.8 | 0.543 | 0.1482 | 3.2 |
| 21 | 1.53 | 13.8 | 0.426 | 0.1677 | 1.3 |
| 22 | 1.57 | 13.8 | 0.482 | 0.1512 | 2.4 |
| 23 | 1.59 | 13.8 | 0.491 | 0.1632 | 1.9 |
| 24 | 1.62 | 13.8 | 0.500 | 0.1504 | 2.3 |
| 25 | 1.65 | 13.8 | 0.426 | 0.1461 | 1.4 |
| 26 | 1.68 | 13.8 | 0.393 | 0.1604 | 1.4 |
| 27 | 1.70 | 13.8 | 0.360 | 0.1614 | 1.1 |
| 28 | 1.73 | 13.8 | 0.401 | 0.1698 | 1.1 |
| 29 | 1.76 | 13.8 | 0.420 | 0.1902 | 1.2 |
| 30 | 1.79 | 13.8 | 0.508 | 0.1637 | 2.0 |
| 31 | 1.81 | 13.8 | 0.457 | 0.1790 | 1.5 |
| 32 | 1.84 | 13.8 | 0.453 | 0.1745 | 1.5 |
| 33 | 1.87 | 13.8 | 0.434 | 0.2028 | 1.2 |
| 34 | 1.90 | 13.8 | 0.420 | 0.2142 | 1.2 |
| 35 | 1.92 | 13.8 | 0.404 | 0.2285 | 0.7 |
| 36 | 1.96 | 13.8 | 0.418 | 0.2637 | 0.9 |
| 37 | 2.02 | 13.7 | 0.416 | 0.2488 | 0.9 |
| 38 | 2.05 | 13.7 | 0.411 | 0.1975 | 0.9 |
| 39 | 2.08 | 13.7 | 0.506 | 0.2041 | 1.4 |
| 40 | 2.11 | 13.7 | 0.444 | 0.2195 | 1.0 |
| 41 | 2.13 | 13.7 | 0.403 | 0.2017 | 0.7 |
| 42 | 2.16 | 13.7 | 0.354 | 0.2283 | 0.5 |
| 43 | 2.18 | 13.7 | 0.373 | 0.2561 | 0.6 |
| 44 | 2.21 | 13.7 | 0.387 | 0.2423 | 0.7 |
| 45 | 2.24 | 13.7 | 0.306 | 0.2362 | 0.4 |
| 46 | 2.26 | 13.7 | 0.313 | 0.2611 | 0.4 |
| 47 | 2.28 | 13.7 | 0.286 | 0.2761 | 0.3 |
| 48 | 2.31 | 13.7 | 0.297 | 0.3840 | 0.2 |
| 49 | 2.34 | 13.7 | 0.307 | 0.3473 | 0.3 |
| 50 | 2.38 | 13.7 | 0.336 | 0.3218 | 0.4 |
| 51 | 2.43 | 13.7 | 0.368 | 0.3476 | 0.5 |
| 52 | 2.50 | 13.7 | 0.378 | 0.5454 | 0.3 |
| 53 | 2.59 | 13.7 | 0.426 | 0.7028 | 0.3 |
| 54 | 2.66 | 13.7 | 0.425 | 0.4326 | 0.5 |
| 55 | 2.73 | 13.6 | 0.478 | 0.4205 | 0.7 |
| 56 | 2.80 | 13.6 | 0.507 | 0.3043 | 1.1 |
| 57 | 2.85 | 13.6 | 0.612 | 0.3743 | 1.0 |
| 58 | 2.90 | 13.6 | 0.588 | 0.4034 | 0.8 |
| 59 | 2.95 | 13.6 | 0.586 | 0.4120 | 0.8 |
| 60 | 2.99 | 13.6 | 0.544 | 0.4641 | 0.6 |
| 61 | 3.05 | 13.6 | 0.537 | 0.4525 | 0.7 |
| 62 | 3.09 | 13.6 | 0.696 | 0.4453 | 1.4 |
| 63 | 3.14 | 13.6 | 0.570 | 0.4912 | 0.7 |
| 64 | 3.18 | 13.6 | 0.515 | 0.4675 | 0.6 |
| 65 | 3.22 | 13.6 | 0.562 | 0.4729 | 0.6 |
| 66 | 3.26 | 13.6 | 0.480 | 0.4983 | 0.5 |
| 67 | 3.30 | 13.5 | 0.487 | 0.4808 | 0.5 |
| 68 | 3.34 | 13.5 | 0.522 | 0.5219 | 0.5 |
| 69 | 3.38 | 13.5 | 0.458 | 0.4940 | 0.4 |
| 70 | 3.43 | 13.5 | 0.424 | 0.5071 | 0.3 |
| 71 | 3.47 | 13.5 | 0.509 | 0.4825 | 0.5 |
| 72 | 3.51 | 13.5 | 0.535 | 0.5234 | 0.5 |
| 73 | 3.59 | 13.5 | 0.363 | 0.5746 | 0.2 |
| 74 | 3.63 | 13.5 | 0.380 | 0.5023 | 0.3 |
| 75 | 3.67 | 13.5 | 0.345 | 0.5454 | 0.2 |
| 76 | 3.70 | 13.5 | 0.377 | 0.5497 | 0.3 |
| 77 | 3.75 | 13.5 | 0.325 | 0.5816 | 0.3 |
| 78 | 3.79 | 13.4 | 0.337 | 0.5971 | 0.3 |
| 79 | 3.84 | 13.4 | 0.362 | 0.5783 | 0.3 |
| 80 | 3.88 | 13.4 | 0.300 | 0.5581 | 0.2 |
| 81 | 3.94 | 13.4 | 0.273 | 0.5964 | 0.1 |
| 82 | 3.98 | 13.4 | 0.260 | 0.6048 | 0.2 |
| 83 | 4.04 | 13.4 | 0.287 | 0.5659 | 0.2 |
| 84 | 4.11 | 13.4 | 0.262 | 0.6245 | 0.1 |
| 85 | 4.21 | 13.4 | 0.326 | 1.2537 | 0.1 |
| 86 | 4.45 | 13.3 | 0.383 | 1.0349 | 0.1 |
| 87 | 4.61 | 13.3 | 0.351 | 0.8759 | 0.1 |
| 88 | 4.78 | 13.2 | 0.559 | 0.7429 | 0.4 |
| 89 | 4.87 | 13.2 | 0.498 | 0.8473 | 0.3 |
| 90 | 4.97 | 13.2 | 0.665 | 0.7492 | 0.6 |
| 91 | 5.14 | 13.1 | 0.758 | 0.8366 | 0.7 |
| 92 | 5.34 | 13.1 | 0.636 | 0.7508 | 0.5 |
| 93 | 5.61 | 13.0 | 0.517 | 0.8409 | 0.4 |
| 94 | 5.81 | 12.9 | 0.479 | 0.8169 | 0.3 |
| 95 | 5.95 | 12.9 | 0.589 | 0.8018 | 0.4 |
| 96 | 6.09 | 12.8 | 0.427 | 0.7310 | 0.3 |
| 97 | 6.31 | 12.7 | 0.429 | 0.3928 | 1.0 |
| 98 | 6.40 | 12.7 | 0.381 | 0.3825 | 1.4 |
| 99 | 6.45 | 12.7 | 0.555 | 0.3693 | 1.5 |
| 100 | 6.51 | 12.7 | 0.449 | 0.2048 | 1.8 |
| 101 | 6.58 | 12.7 | 0.510 | 0.3783 | 1.1 |
| 102 | 6.64 | 12.6 | 0.386 | 0.3484 | 0.8 |
| 103 | 6.70 | 12.6 | 0.318 | 0.3198 | 0.5 |
| 104 | 6.74 | 12.6 | 0.419 | 0.3276 | 0.8 |
| 105 | 6.78 | 12.6 | 0.323 | 0.2460 | 0.7 |
| 106 | 6.82 | 12.6 | 0.286 | 0.2262 | 0.4 |
| 107 | 6.85 | 12.6 | 0.332 | 0.2668 | 0.4 |
| 108 | 6.89 | 12.5 | 0.217 | 0.2121 | 0.3 |
| 109 | 6.93 | 12.5 | 0.288 | 0.2293 | 0.5 |
| 110 | 6.98 | 12.5 | 0.258 | 0.2438 | 0.3 |
| 111 | 7.02 | 12.5 | 0.319 | 0.3592 | 0.3 |
| 112 | 7.05 | 12.5 | 0.316 | 0.4312 | 0.3 |
| 113 | 7.09 | 12.5 | 0.341 | 0.3840 | 0.3 |
| 114 | 7.12 | 12.5 | 0.281 | 0.3112 | 0.2 |
| 115 | 7.16 | 12.4 | 0.355 | 0.3650 | 0.3 |
| 116 | 7.20 | 12.4 | 0.316 | 0.3488 | 0.4 |
| 117 | 7.24 | 12.4 | 0.287 | 0.2729 | 0.3 |
| 118 | 7.31 | 12.4 | 0.279 | 0.2807 | 0.2 |
| 119 | 7.34 | 12.4 | 0.381 | 0.3124 | 0.5 |
| 120 | 7.40 | 12.4 | 0.311 | 0.3006 | 0.3 |
| 121 | 7.43 | 12.3 | 0.345 | 0.3018 | 0.3 |
| 122 | 7.48 | 12.3 | 0.316 | 0.2588 | 0.4 |
| 123 | 7.51 | 12.3 | 0.282 | 0.3036 | 0.3 |
| 124 | 7.56 | 12.3 | 0.428 | 0.3444 | 0.6 |
| 125 | 7.63 | 12.3 | 0.346 | 0.4406 | 0.3 |
| 126 | 7.93 | 12.1 | 0.344 | 0.4780 | 0.2 |
| 127 | 11.28 | 10.6 | 2.437 | 0.9725 | 4.0 |
| 128 | 11.77 | 10.4 | 1.850 | 1.0638 | 2.1 |
| 129 | 12.37 | 10.1 | 1.401 | 1.0785 | 1.2 |
| 130 | 12.94 | 9.8 | 0.703 | 1.1060 | 0.4 |
| 131 | 13.49 | 9.5 | 0.535 | 0.6978 | 0.3 |
| 132 | 13.88 | 9.3 | 0.302 | 0.7359 | 0.2 |
| 133 | 14.09 | 9.2 | 0.422 | 0.4577 | 0.8 |
| 134 | 14.30 | 9.1 | 0.586 | 0.5970 | 0.6 |
| 135 | 14.45 | 9.0 | 0.794 | 0.4177 | 1.6 |
| 136 | 14.63 | 9.0 | 0.746 | 0.5232 | 1.6 |
| 137 | 14.74 | 8.9 | 0.650 | 0.4028 | 0.8 |
| 138 | 14.87 | 8.8 | 0.629 | 0.2618 | 4.1 |
| 139 | 14.96 | 8.8 | 0.512 | 0.0726 | 6.2 |
| 140 | 15.02 | 8.8 | 0.276 | 0.0589 | 2.7 |
| 141 | 15.06 | 8.7 | 0.381 | 0.0767 | 7.6 |
| 142 | 15.09 | 8.7 | 0.204 | 0.0280 | 2.3 |
| 143 | 15.11 | 8.7 | 0.189 | 0.0565 | 1.5 |
| 144 | 15.15 | 8.7 | 0.153 | 0.0300 | 1.0 |
| 145 | 15.16 | 8.7 | 0.177 | 0.0302 | 1.1 |
| 146 | 15.19 | 8.7 | 0.152 | 0.0249 | 0.7 |
| 147 | 15.22 | 8.7 | 0.266 | 0.0474 | 1.5 |
| 148 | 15.24 | 8.6 | 0.377 | 0.0414 | 2.4 |
| 149 | 15.29 | 8.6 | 0.449 | 0.0533 | 6.3 |
| 150 | 15.33 | 8.6 | 0.539 | 0.0418 | 5.5 |
| 151 | 15.38 | 8.6 | 0.485 | 0.0624 | 2.4 |
| 152 | 15.45 | 8.5 | 0.616 | 0.0754 | 5.5 |
| 153 | 15.49 | 8.5 | 0.657 | 0.0407 | 6.2 |
| 154 | 15.56 | 8.5 | 0.741 | 0.0560 | 6.9 |
| 155 | 15.61 | 8.4 | 0.797 | 0.0633 | 9.3 |
| 156 | 15.66 | 8.4 | 0.953 | 0.0700 | 7.2 |
| 157 | 15.71 | 8.4 | 1.047 | 0.0516 | 17.4 |
| 158 | 15.76 | 8.4 | 1.024 | 0.0667 | 11.8 |
| 159 | 15.79 | 8.4 | 1.031 | 0.0414 | 29.4 |
| 160 | 15.86 | 8.3 | 1.025 | 0.2140 | 11.0 |
| 161 | 16.11 | 8.2 | 0.856 | 0.4854 | 3.6 |
| 162 | 17.46 | 7.5 | 0.430 | 0.1039 | 1.4 |

The heat capacity comes to 2.00 MJ/(m³ K), and the last column to 0.363 W/(m K). The mean mode moves at 0.50 km/s and has a width of 0.36 THz, against a mean spacing between branches of 18.24/162 = 0.11 THz. Weighted by the particle conductivity, the median speed is 1.14 km/s, the median lifetime 2.4 ps and the median mean free path 3.1 nm.

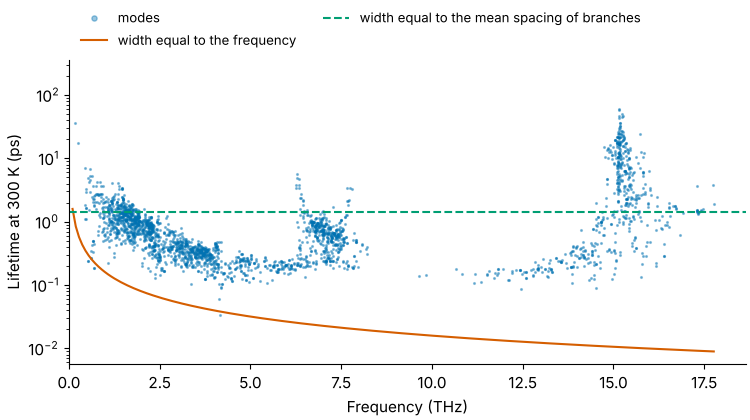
The lifetimes at 300 K of 2,500 modes of S7, picked at random from the mesh's distinct wave vectors. Modes below the dashed line overlap their neighbours, as do some above it where branches crowd. Below the solid line a mode would hardly oscillate, and 5 of those drawn lie there.

#### The conductivity

Conductivities are in W/(m K). x, y and z are the Cartesian axes in which the conventional cell's unit vectors are a = (1.000, 0.000, 0.000), b = (−0.003, 1.000, 0.000), c = (−0.030, −0.022, 0.999).

| T (K) | xx | yy | zz | yz | xz | xy | Mean as particles | Mean between branches | Mean in total | Width ÷ frequency, capped at 100%, mean by heat capacity |
| --- | --- | --- | --- | --- | --- | --- | --- | --- | --- | --- |
| 50 | 1.342 | 1.446 | 1.439 | 0.003 | 0.069 | 0.021 | 1.160 | 0.249 | 1.409 | 1.9% |
| 100 | 0.847 | 0.905 | 1.120 | 0.004 | 0.026 | 0.014 | 0.589 | 0.368 | 0.957 | 4.0% |
| 150 | 0.754 | 0.813 | 1.054 | 0.002 | 0.015 | 0.016 | 0.468 | 0.406 | 0.874 | 5.7% |
| 200 | 0.728 | 0.792 | 1.027 | 0.001 | 0.010 | 0.018 | 0.425 | 0.424 | 0.849 | 7.3% |
| 300 | 0.671 | 0.737 | 0.991 | 0.000 | 0.004 | 0.019 | 0.363 | 0.437 | 0.800 | 10.3% |
| 400 | 0.608 | 0.666 | 0.959 | −0.001 | 0.001 | 0.018 | 0.308 | 0.437 | 0.744 | 13.3% |
| 500 | 0.555 | 0.602 | 0.933 | −0.002 | −0.001 | 0.016 | 0.263 | 0.434 | 0.697 | 16.3% |
| 600 | 0.511 | 0.549 | 0.914 | −0.002 | −0.003 | 0.014 | 0.228 | 0.430 | 0.658 | 19.3% |
| 750 | 0.461 | 0.486 | 0.896 | −0.003 | −0.004 | 0.012 | 0.189 | 0.426 | 0.614 | 23.8% |
| 900 | 0.425 | 0.439 | 0.886 | −0.004 | −0.006 | 0.011 | 0.161 | 0.422 | 0.583 | 28.2% |

At 300 K the principal values are 0.666, 0.742 and 0.991, and the terms between branches give 55% of the mean. From 300 to 600 K the mean goes as T to the power −0.28, where particles with a classical heat capacity would give −1. The value at 50 K hangs on few modes, and is the least sure.

With the heat capacity C, the mean conductivity gives the diffusivity κ/C, which sets how fast a change of temperature spreads, and the effusivity √(κC), which sets how much heat a surface takes up.

| T (K) | κ (W/(m K)) | C (MJ/(m³ K)) | Diffusivity (mm²/s) | Effusivity (W √s/(m² K)) |
| --- | --- | --- | --- | --- |
| 100 | 0.957 | 1.34 | 0.716 | 1130 |
| 300 | 0.800 | 2.00 | 0.400 | 1260 |
| 600 | 0.658 | 2.17 | 0.303 | 1200 |

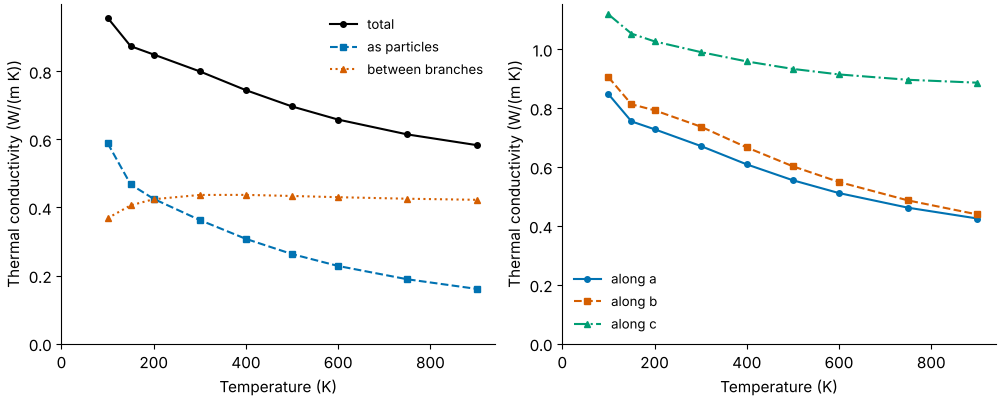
The lattice's thermal conductivity of S7, from the first run (on a mesh, with Lorentzian lines), as the mean over directions with its two parts (left), and in total along the conventional cell's axes (right).

#### Which phonons carry it

| Frequency (THz) | Particle conductivity at 300 K (mW/(m K)) |
| --- | --- |
| 0.00 to 0.92 | 64.9 |
| 0.92 to 1.85 | 77.7 |
| 1.85 to 2.77 | 17.0 |
| 2.77 to 3.70 | 12.1 |
| 3.70 to 4.62 | 2.3 |
| 4.62 to 5.55 | 2.6 |
| 5.55 to 6.47 | 5.1 |
| 6.47 to 7.40 | 10.6 |
| 7.40 to 8.32 | 2.1 |
| 8.32 to 9.25 | 0.0 |
| 9.25 to 10.17 | 0.8 |
| 10.17 to 11.10 | 1.9 |
| 11.10 to 12.02 | 2.9 |
| 12.02 to 12.94 | 2.0 |
| 12.94 to 13.87 | 0.4 |
| 13.87 to 14.79 | 5.9 |
| 14.79 to 15.72 | 77.1 |
| 15.72 to 16.64 | 69.6 |
| 16.64 to 17.57 | 4.9 |
| 17.57 to 18.49 | 2.9 |

| Mean free path up to (nm) | Share of the particle conductivity |
| --- | --- |
| 0.12 | 1.0% |
| 0.24 | 4.4% |
| 0.48 | 12.1% |
| 0.96 | 21.3% |
| 1.9 | 35.6% |
| 3.9 | 57.8% |
| 7.7 | 74.2% |
| 15 | 84.7% |
| 31 | 94.9% |

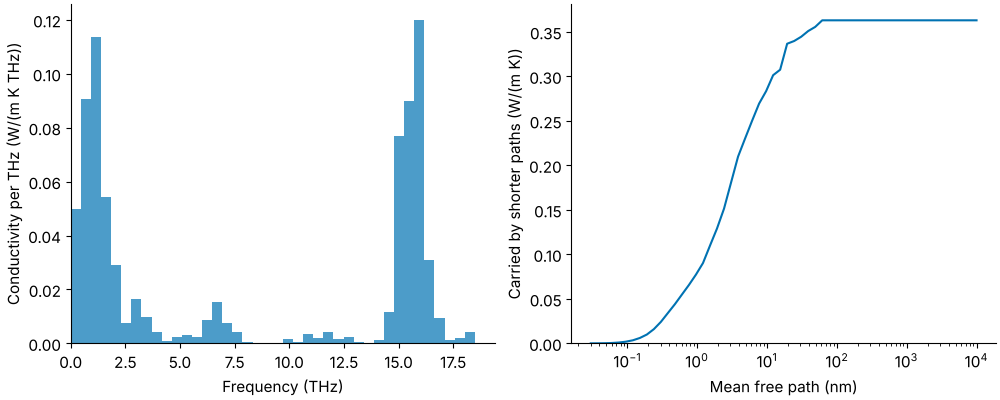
Which phonons of S7 carry the particle part of the conductivity at 300 K, by frequency (left) and accumulated over mean free path (right). Half of it comes from under 6.5 THz, and half from paths shorter than 3.1 nm.

Walls a distance L apart add a rate of about v/L to each mode. This is the mean conductivity with them, taking the terms between branches as unchanged, beside that of an isotopically pure crystal.

| T (K) | Large crystal | L = 10 nm | L = 30 nm | L = 100 nm | L = 1,000 nm | No isotopes |
| --- | --- | --- | --- | --- | --- | --- |
| 100 | 0.957 | 0.710 | 0.813 | 0.887 | 0.946 | 0.967 |
| 300 | 0.800 | 0.693 | 0.745 | 0.778 | 0.797 | 0.823 |
| 600 | 0.658 | 0.607 | 0.634 | 0.649 | 0.657 | 0.668 |

#### Convergence

At 300 K, as means over directions in W/(m K):

| Run | Wave vectors | Range of the constants (Å) | As particles | Between branches | Total |
| --- | --- | --- | --- | --- | --- |
| Main | 126 | 5.87 | 0.363 | 0.437 | 0.800 |
| Coarser mesh | 36 | 5.87 | 0.355 | 0.448 | 0.803 |
| Coarser mesh and shorter range | 36 | 4.82 | 0.346 | 0.443 | 0.789 |

The runs' differences give an error bar on the mean at 300 K. Where the finer mesh gives more, what a mesh misses is taken to go as its spacing.

| Source | Arithmetic | Change (W/(m K)) |
| --- | --- | --- |
| Mesh | 0.803 − 0.800 | 0.003 |
| Range of the constants | 0.789 − 0.803 | −0.014 |

The root of the sum of their squares is 0.014 W/(m K).

A finite mesh misses the longest sound waves, and relaxation times treat collisions that keep the crystal momentum as if they resisted the flow. Both tend to make the value too low, and leaving out four-phonon scattering and defects makes it too high.

### The polymorph's values

At 300 K the mean is 0.800 ± 0.014 W/(m K). That bar is the mean's alone, and covers the mesh and the range of the third-order constants, but those constants weren't tested against DFT for S7. It doesn't cover the harmonic supercell's size, four-phonon scattering, the shift of frequencies with temperature or defects, which may matter more.

At 300 K S7 conducts 0.671, 0.737 and 0.990 W/(m K) along its conventional axes a, b and c. Half of its particle part comes from mean free paths under 3.1 nm, and grains of 30 nm would bring the mean down to 0.745 W/(m K).

The formula for the coherence counts beating within one layer, chain or molecular unit as flow, even where no force joins that unit to the next. So it can overstate the conductivity across weak bonds, and with it the mean, which the bar doesn't cover. In S7 the modes' widths at 300 K average 10% of their frequencies, counting none as over 100%, and modes wider than their frequency hold 0.1% of the heat capacity. The theory takes the widths to be small, so the value is far rougher than its bar. With the force constants interpolated between the supercell's own wave vectors, S7 has imaginary modes down to 0.33i THz, which are left out of any sum that meets them. At q = (1/2, 1/2, 0) in the conventional cell's reciprocal axes, interpolation gives 0.33i THz, and a supercell that holds that wave vector gives 0.14i THz. So the potential has a weak instability there, and values that hang on the lowest modes are unsure. In S7 58% of the rms force at 600 K isn't harmonic, so its values at that temperature and above are rough. For Hg in S7 42% of the rms force isn't harmonic at 300 K, so that element's motion is rough from there. No separate long-range electric term is added to the phonons, so the splitting of longitudinal from transverse optical modes is missing at Γ and rough near it. The values are for a perfect crystal, and assume that the phase survives at each temperature.

These are the first run's values, on a mesh. Those of the later run, with no mesh, replace them.

Further known sources of error: the mesh of k-points or wave vectors.

## Inelastic neutron scattering of polymorph S7

The phonons here are calculated in the learned interatomic potential that was used for the structure search.

A neutron that creates a phonon loses that phonon's energy, so the scattering at each momentum transfer Q maps the spectrum. For one mode of angular frequency ω and eigenvector e, the strength is |Σ b·exp(−Q·U·Q/2)·(Q·e)/√m|²·(n + 1)·ħ/(2ω). Σ runs over the primitive cell's N atoms, b is the natural element's coherent scattering length in pymatgen's table, U the atom's mean square displacement, m its mass and n the mode's occupation. The dynamical matrix is taken at Q with the atoms' positions in its phases, so e already holds the phase factor through which the atoms interfere. S(Q, E) is the sum of the strengths in an energy bin, averaged over the directions of Q, and divided by N and by the bin's width. Modes under 0.1 THz are left out.

### Polymorph S7

The phonons are the learned potential's, from a supercell of 3564 atoms. In each of 40 shells of Q, 0.25 1/Å thick, 100 vectors were drawn at random. The table gives S(Q, E) in thousandths of fm² per meV and atom, averaged over ranges of Q in 1/Å. Empty rows are skipped. Below the optical modes the scattering comes from few of the vectors, and is the least sure. Warming fills the low modes, but its thermal factor also weakens every one-phonon line, so the warm spectrum can lie under the cold one at high energies.

| Energy (meV) | 20 K, Q 0 to 2 | 20 K, Q 2 to 4 | 20 K, Q 4 to 6 | 20 K, Q 6 to 8 | 20 K, Q 8 to 10 | 300 K, Q 2 to 10 |
| --- | --- | --- | --- | --- | --- | --- |
| 0.0 to 2.0 | 1.2 | 33.2 | 38.1 | 313.6 | 253.0 | 611.9 |
| 2.0 to 3.9 | 5.6 | 69.9 | 163.9 | 339.4 | 476.4 | 674.8 |
| 3.9 to 5.9 | 10.5 | 97.7 | 242.7 | 465.2 | 636.6 | 711.0 |
| 5.9 to 7.8 | 11.7 | 100.3 | 237.1 | 436.0 | 613.3 | 539.0 |
| 7.8 to 9.8 | 8.0 | 76.5 | 180.5 | 348.0 | 432.8 | 332.4 |
| 9.8 to 11.8 | 4.0 | 52.1 | 107.7 | 215.5 | 261.9 | 168.2 |
| 11.8 to 13.7 | 7.5 | 62.3 | 158.3 | 264.7 | 349.4 | 166.6 |
| 13.7 to 15.7 | 13.0 | 69.5 | 163.9 | 264.6 | 358.1 | 147.5 |
| 15.7 to 17.7 | 7.8 | 37.1 | 96.0 | 163.4 | 209.9 | 77.2 |
| 17.7 to 19.6 | 2.1 | 12.4 | 32.6 | 57.6 | 74.7 | 27.3 |
| 19.6 to 21.6 | 1.9 | 14.7 | 35.4 | 59.1 | 83.5 | 30.6 |
| 21.6 to 23.5 | 1.2 | 9.2 | 21.0 | 34.7 | 53.2 | 18.6 |
| 23.5 to 25.5 | 1.7 | 11.2 | 28.1 | 45.6 | 60.7 | 21.2 |
| 25.5 to 27.5 | 2.7 | 17.4 | 46.0 | 76.4 | 111.8 | 30.8 |
| 27.5 to 29.4 | 5.3 | 33.5 | 89.9 | 133.5 | 186.7 | 52.2 |
| 29.4 to 31.4 | 4.5 | 29.7 | 71.3 | 114.4 | 157.7 | 41.7 |
| 31.4 to 33.3 | 1.3 | 7.4 | 14.3 | 25.4 | 37.3 | 9.0 |
| 33.3 to 35.3 | 0.1 | 0.5 | 1.2 | 1.8 | 3.3 | 0.7 |
| 37.3 to 39.2 | 0.0 | 0.2 | 0.4 | 0.7 | 0.9 | 0.3 |
| 39.2 to 41.2 | 0.0 | 0.2 | 0.3 | 0.6 | 0.7 | 0.3 |
| 41.2 to 43.2 | 0.0 | 0.4 | 1.0 | 1.5 | 2.5 | 0.8 |
| 43.2 to 45.1 | 0.1 | 0.5 | 1.1 | 2.1 | 2.5 | 0.9 |
| 45.1 to 47.1 | 0.1 | 0.6 | 1.5 | 2.7 | 3.5 | 1.2 |
| 47.1 to 49.0 | 0.2 | 0.9 | 2.4 | 4.5 | 6.1 | 1.9 |
| 49.0 to 51.0 | 0.2 | 1.1 | 3.7 | 4.9 | 7.9 | 2.3 |
| 51.0 to 53.0 | 0.3 | 1.5 | 4.4 | 8.3 | 10.6 | 3.1 |
| 53.0 to 54.9 | 0.4 | 2.1 | 6.0 | 9.6 | 13.0 | 3.8 |
| 54.9 to 56.9 | 0.2 | 1.5 | 3.8 | 6.0 | 8.8 | 2.3 |
| 56.9 to 58.8 | 0.6 | 3.4 | 9.2 | 15.2 | 23.8 | 5.8 |
| 58.8 to 60.8 | 1.0 | 4.1 | 10.8 | 17.2 | 26.2 | 6.5 |
| 60.8 to 62.8 | 2.0 | 13.2 | 35.3 | 65.5 | 91.8 | 20.7 |
| 62.8 to 64.7 | 2.4 | 15.0 | 37.5 | 62.8 | 86.4 | 20.2 |
| 64.7 to 66.7 | 0.7 | 3.9 | 8.8 | 15.5 | 22.7 | 4.9 |
| 66.7 to 68.6 | 0.2 | 1.3 | 3.9 | 5.1 | 10.9 | 1.9 |
| 68.6 to 70.6 | 0.1 | 0.6 | 1.5 | 1.5 | 4.3 | 0.7 |
| 70.6 to 72.6 | 0.2 | 1.0 | 3.0 | 4.3 | 7.5 | 1.3 |
| 72.6 to 74.5 | 0.1 | 0.2 | 0.6 | 0.8 | 1.9 | 0.3 |
| 74.5 to 76.5 | 0.0 | 0.0 | 0.0 | 0.1 | 0.3 | 0.0 |
| 76.5 to 78.5 | 0.0 | 0.0 | 0.0 | 0.0 | 0.0 | 0.0 |

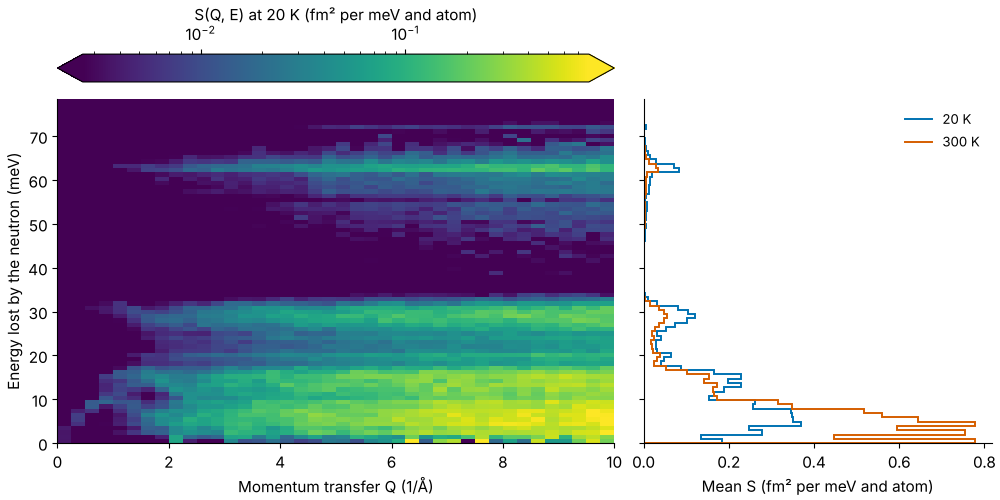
The coherent one-phonon scattering by a powder of S7 at 20 K (left, on a logarithmic scale), and its mean over Q from 2 to 10 1/Å at two temperatures (right). The speckle comes from sampling 100 vectors in each shell of Q.

These are the peaks of the mean spectrum at 20 K. A peak is a bin, 0.98 meV wide, that stands over three combined standard errors above the dip between it and any higher one. The search starts after the first bin that lies wholly above 0.1 THz, and at most the ten highest are listed.

| Energy (meV) | THz | S (fm² per meV and atom) | Standard error of S over ten batches of directions |
| --- | --- | --- | --- |
| 4.4 | 1.07 | 0.3697 | ±0.0115 |
| 15.2 | 3.68 | 0.2294 | ±0.0062 |
| 20.1 | 4.86 | 0.0642 | ±0.0019 |
| 24.0 | 5.81 | 0.0404 | ±0.0007 |
| 28.9 | 7.00 | 0.1196 | ±0.0028 |
| 54.4 | 13.16 | 0.0081 | ±0.0003 |
| 62.3 | 15.06 | 0.0831 | ±0.0031 |
| 72.1 | 17.43 | 0.0059 | ±0.0002 |

### Limits

As a test, six supercells were drawn from the harmonic phonons' own distribution of displacements, with zero-point motion. This is the rms force that the harmonic constants miss in them, as a share of the whole, at the first of 100, 300 and 600 K where it passes 40%. The test's supercell is smaller than the phonons', and has harmonic constants of its own. A large share need not shift an element's mean frequency much.

| T (K) | All atoms of S7 | F | Xe | Hg |
| --- | --- | --- | --- | --- |
| 300 | 33% | 36% | 22% | 42% |
| 600 | 58% | 60% | 33% | 71% |

The bars cover the sampling alone. Incoherent scattering, absorption, scattering by several phonons and the modes' widths are left out, as is which Q and E an instrument can reach. With the force constants interpolated between the supercell's own wave vectors, S7 has imaginary modes down to 0.33i THz, which are left out of any sum that meets them. At q = (1/2, 1/2, 0) in the conventional cell's reciprocal axes, interpolation gives 0.33i THz, and a supercell that holds that wave vector gives 0.14i THz. So the potential has a weak instability there, and values that hang on the lowest modes are unsure. In S7 58% of the rms force at 600 K isn't harmonic, so its values at that temperature and above are rough. For Hg in S7 42% of the rms force isn't harmonic at 300 K, so that element's motion is rough from there. No separate long-range electric term is added to the phonons, so the splitting of longitudinal from transverse optical modes is missing at Γ and rough near it. Neutrons are strongly absorbed by natural Hg, and that absorption is left out.

## Powder patterns and thermal motion of polymorph S7

DFT here is VASP in r²SCAN+rVV10.

The phonons here are calculated in the learned interatomic potential that was used for the structure search.

A powder pattern is how a laboratory would recognise the phase. The lines' places follow from the cell by Bragg's law, λ = 2d sin θ, and their strengths from the structure factor F = Σ f·exp(−2π² g·U·g)·exp(2πi g·r), summed over the atoms. Here g is the reciprocal vector of length 1/d, r an atom's place, U its tensor of mean square displacements, and f its scattering strength. For X-rays f starts at the atomic number and falls with sin θ/λ, and for neutrons it's a fixed length, which doesn't grow with the atomic number. Both come from standard tables for neutral, natural atoms. The wavelength is set to λ = 1.5406 Å (copper Kα₁) throughout.

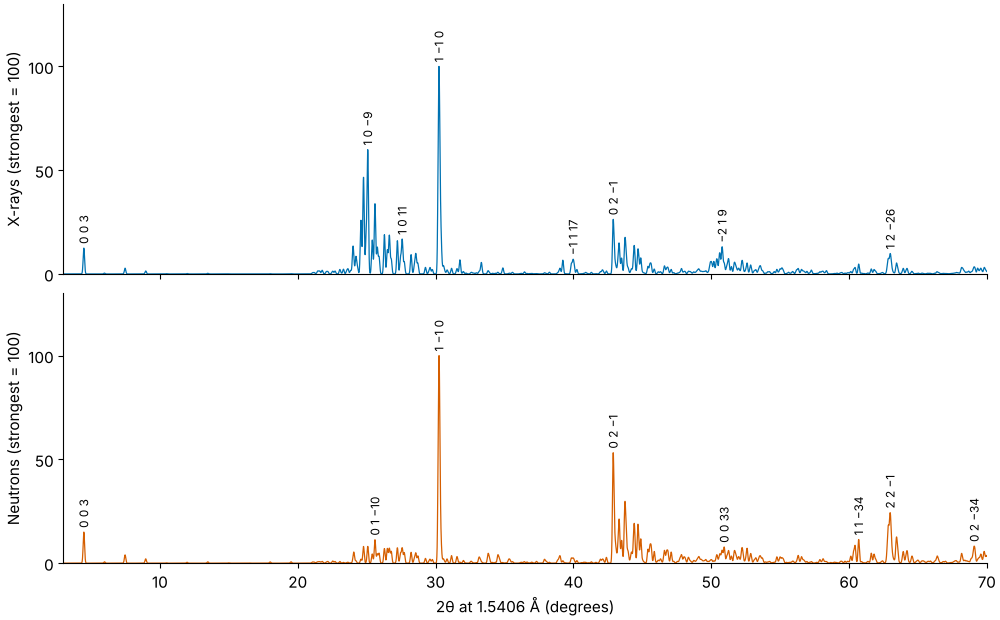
The calculated powder pattern of S7, for X-rays (top) and neutrons (bottom). Lines are given a full width of 0.12°, and some strong peaks are labelled, in the conventional cell of S7, by the reflection that adds the most at their top.

### Polymorph S7

DFT's static cell, in P1, has a = 4.015, b = 4.135 and c = 59.044 Å, with α = 91.4°, β = 91.7° and γ = 90.1°. The thermal strain comes from the learned potential's phonons in twelve strained cells. To first order it is the elastic compliance times Σ E·γ/V, where E is a mode's energy with its zero-point part, γ its Grüneisen tensor and V the volume. At 300 K that gives 3.07%, 1.93% and 0.18% along a, b and c. The cell then has a = 4.138, b = 4.215 and c = 59.150 Å, with α = 91.6°, β = 91.7° and γ = 90.1°, which is 5.2% larger in volume. The fractional coordinates are left as DFT's.

#### Thermal motion

An atom of mass m has U = Σ E·e·e*/(m·ω²), averaged over the mesh's wave vectors and summed over the branches, where E is a mode's energy with its zero-point part and e the atom's part of its eigenvector. These come from the learned potential's harmonic phonons, on a mesh of 16×16×2. A finite mesh misses a little of the longest waves' motion. At 300 K the distinct sites have the following, in Å², with B = 8π²U for the mean.

| Element and Wyckoff letter | x | y | z | Least U | Middle | Greatest | Mean U | B |
| --- | --- | --- | --- | --- | --- | --- | --- | --- |
| F a | 0.5107 | 0.6159 | 0.3605 | 0.0179 | 0.0373 | 0.0392 | 0.0315 | 2.49 |
| F a | 0.0149 | 0.1158 | 0.3690 | 0.0179 | 0.0373 | 0.0392 | 0.0315 | 2.48 |
| F a | 0.0280 | 0.1347 | 0.4205 | 0.0180 | 0.0372 | 0.0392 | 0.0315 | 2.49 |
| F a | 0.5320 | 0.6341 | 0.4289 | 0.0179 | 0.0372 | 0.0392 | 0.0314 | 2.48 |
| F a | 0.5576 | 0.6527 | 0.4804 | 0.0182 | 0.0371 | 0.0391 | 0.0315 | 2.49 |
| F a | 0.0618 | 0.1520 | 0.4889 | 0.0180 | 0.0371 | 0.0392 | 0.0314 | 2.48 |
| F a | 0.9282 | 0.0624 | 0.1808 | 0.0179 | 0.0373 | 0.0392 | 0.0315 | 2.48 |
| F a | 0.4347 | 0.5615 | 0.1892 | 0.0180 | 0.0373 | 0.0392 | 0.0315 | 2.49 |
| F a | 0.4516 | 0.5796 | 0.2407 | 0.0179 | 0.0373 | 0.0392 | 0.0315 | 2.49 |
| F a | 0.9577 | 0.0781 | 0.2492 | 0.0179 | 0.0373 | 0.0392 | 0.0315 | 2.49 |
| F a | 0.9790 | 0.0967 | 0.3006 | 0.0179 | 0.0373 | 0.0392 | 0.0315 | 2.49 |
| F a | 0.4839 | 0.5962 | 0.3091 | 0.0179 | 0.0373 | 0.0392 | 0.0315 | 2.49 |
| F a | 0.3420 | 0.5079 | 0.0011 | 0.0180 | 0.0388 | 0.0402 | 0.0323 | 2.55 |
| F a | 0.8419 | 0.0140 | 0.0092 | 0.0181 | 0.0375 | 0.0387 | 0.0314 | 2.48 |
| F a | 0.8602 | 0.0259 | 0.0609 | 0.0182 | 0.0372 | 0.0389 | 0.0314 | 2.48 |
| F a | 0.3636 | 0.5246 | 0.0695 | 0.0180 | 0.0377 | 0.0395 | 0.0317 | 2.50 |
| F a | 0.9002 | 0.0429 | 0.1293 | 0.0182 | 0.0373 | 0.0391 | 0.0315 | 2.49 |
| F a | 0.3936 | 0.5433 | 0.1208 | 0.0180 | 0.0374 | 0.0392 | 0.0315 | 2.49 |
| F a | 0.9138 | 0.7645 | 0.8477 | 0.0141 | 0.0273 | 0.0291 | 0.0235 | 1.85 |
| F a | 0.4203 | 0.2621 | 0.8490 | 0.0151 | 0.0214 | 0.0416 | 0.0260 | 2.06 |
| F a | 0.7701 | 0.3201 | 0.9018 | 0.0152 | 0.0398 | 0.0545 | 0.0365 | 2.88 |
| F a | 0.2848 | 0.7940 | 0.8874 | 0.0192 | 0.0404 | 0.0511 | 0.0369 | 2.91 |
| F a | 0.8162 | 0.9615 | 0.9405 | 0.0186 | 0.0350 | 0.0420 | 0.0319 | 2.52 |
| F a | 0.3194 | 0.4713 | 0.9509 | 0.0205 | 0.0385 | 0.0521 | 0.0370 | 2.92 |
| F a | 0.5178 | 0.2180 | 0.7113 | 0.0164 | 0.0196 | 0.0374 | 0.0245 | 1.93 |
| F a | 0.0096 | 0.7198 | 0.7122 | 0.0148 | 0.0215 | 0.0290 | 0.0218 | 1.72 |
| F a | 0.8665 | 0.7314 | 0.7575 | 0.0147 | 0.0205 | 0.0331 | 0.0228 | 1.80 |
| F a | 0.3681 | 0.2324 | 0.7572 | 0.0145 | 0.0208 | 0.0314 | 0.0222 | 1.76 |
| F a | 0.5460 | 0.2464 | 0.8030 | 0.0144 | 0.0213 | 0.0330 | 0.0229 | 1.81 |
| F a | 0.0468 | 0.7461 | 0.8026 | 0.0146 | 0.0216 | 0.0313 | 0.0225 | 1.78 |
| F a | 0.0792 | 0.1711 | 0.5403 | 0.0186 | 0.0372 | 0.0393 | 0.0317 | 2.50 |
| F a | 0.5830 | 0.6701 | 0.5488 | 0.0182 | 0.0369 | 0.0390 | 0.0314 | 2.48 |
| F a | 0.6033 | 0.6856 | 0.6006 | 0.0196 | 0.0381 | 0.0423 | 0.0333 | 2.63 |
| F a | 0.1068 | 0.1856 | 0.6087 | 0.0187 | 0.0376 | 0.0403 | 0.0322 | 2.54 |
| F a | 0.2016 | 0.2039 | 0.6612 | 0.0159 | 0.0362 | 0.0936 | 0.0486 | 3.83 |
| F a | 0.6490 | 0.7056 | 0.6693 | 0.0183 | 0.0313 | 0.0520 | 0.0339 | 2.67 |
| Xe a | 0.5221 | 0.6251 | 0.3947 | 0.0160 | 0.0189 | 0.0217 | 0.0189 | 1.49 |
| Xe a | 0.0451 | 0.1433 | 0.4546 | 0.0161 | 0.0188 | 0.0217 | 0.0189 | 1.49 |
| Xe a | 0.8296 | 0.9895 | 0.9751 | 0.0160 | 0.0190 | 0.0232 | 0.0194 | 1.53 |
| Xe a | 0.9435 | 0.0704 | 0.2149 | 0.0160 | 0.0189 | 0.0218 | 0.0189 | 1.49 |
| Xe a | 0.4681 | 0.5879 | 0.2748 | 0.0159 | 0.0189 | 0.0218 | 0.0189 | 1.49 |
| Xe a | 0.9972 | 0.1063 | 0.3348 | 0.0159 | 0.0189 | 0.0218 | 0.0189 | 1.49 |
| Xe a | 0.3531 | 0.5165 | 0.0352 | 0.0161 | 0.0189 | 0.0221 | 0.0191 | 1.51 |
| Xe a | 0.8808 | 0.0342 | 0.0951 | 0.0162 | 0.0188 | 0.0217 | 0.0189 | 1.49 |
| Xe a | 0.4141 | 0.5524 | 0.1550 | 0.0161 | 0.0189 | 0.0218 | 0.0189 | 1.49 |
| Xe a | 0.5706 | 0.6614 | 0.5146 | 0.0162 | 0.0187 | 0.0216 | 0.0188 | 1.49 |
| Xe a | 0.0940 | 0.1784 | 0.5745 | 0.0167 | 0.0189 | 0.0216 | 0.0191 | 1.50 |
| Xe a | 0.6209 | 0.6955 | 0.6347 | 0.0169 | 0.0200 | 0.0215 | 0.0195 | 1.54 |
| Hg a | 0.9891 | 0.2665 | 0.8703 | 0.0122 | 0.0171 | 0.0345 | 0.0212 | 1.68 |
| Hg a | 0.3077 | 0.6369 | 0.9196 | 0.0163 | 0.0216 | 0.0365 | 0.0248 | 1.96 |
| Hg a | 0.4408 | 0.7252 | 0.7345 | 0.0116 | 0.0145 | 0.0219 | 0.0160 | 1.26 |
| Hg a | 0.9562 | 0.2387 | 0.7800 | 0.0110 | 0.0142 | 0.0220 | 0.0157 | 1.24 |
| Hg a | 0.4742 | 0.7540 | 0.8257 | 0.0113 | 0.0156 | 0.0222 | 0.0164 | 1.29 |
| Hg a | 0.9162 | 0.2123 | 0.6889 | 0.0127 | 0.0145 | 0.0361 | 0.0211 | 1.67 |

| T (K) | Mean U of F | Mean U of Xe | Mean U of Hg |
| --- | --- | --- | --- |
| 0 | 0.0058 | 0.0020 | 0.0016 |
| 100 | 0.0118 | 0.0066 | 0.0066 |
| 200 | 0.0210 | 0.0127 | 0.0129 |
| 300 | 0.0308 | 0.0190 | 0.0192 |
| 400 | 0.0406 | 0.0253 | 0.0256 |
| 600 | 0.0605 | 0.0378 | 0.0383 |
| 900 | 0.0904 | 0.0567 | 0.0574 |

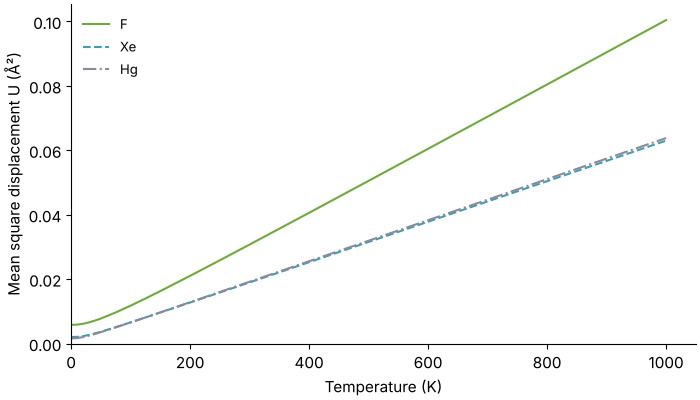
The harmonic mean square displacement along one direction in S7, averaged over directions and over each element's atoms. What remains at 0 K is zero-point motion.

#### The strongest X-ray line, worked through

For 1 0 −9, d = 3.5474 Å, so 2θ = 25.08° and sin θ/λ = 0.1409 per Å. Each element's sum is over its atoms in the calculated cell of 54, and holds their phases and thermal factors.

| Element | f (electrons) | Sum, real part | Imaginary part |
| --- | --- | --- | --- |
| F | 7.71 | −6.540 | 0.715 |
| Xe | 47.24 | 11.161 | −1.064 |
| Hg | 72.94 | 3.580 | −0.925 |

Adding f times each sum gives |F| = 746.5 electrons. The line's strength is |F|² times the number of equivalent reflections, 2, times the Lorentz and polarisation factor (1 + cos²2θ)/(sin²θ·cos θ) = 39.5. Neutrons have the same form without the factor 1 + cos²2θ.

#### Lines

From 2θ = 3.1° to 70°, 340 distinct reflections reach 1% of the strongest for X-rays or for neutrons. These are the 150 strongest. Reflections that overlap are listed apart.

| h k l | d (Å) | 2θ (°) | Equivalents | X-ray F (electrons) | X-ray strength (strongest = 100) | Neutron F (fm) | Neutron strength (strongest = 100) |
| --- | --- | --- | --- | --- | --- | --- | --- |
| 0 0 3 | 19.7007 | 4.48 | 2 | 59.8 | 21.2 | 16.1 | 29.4 |
| 0 0 5 | 11.8204 | 7.47 | 2 | 47.2 | 4.7 | 13.8 | 7.8 |
| 0 0 6 | 9.8503 | 8.97 | 2 | 40.7 | 2.4 | 11.9 | 4.0 |
| 0 1 −7 | 3.8118 | 23.32 | 2 | 136.2 | 3.9 | 13.0 | 0.7 |
| 0 1 −8 | 3.7037 | 24.01 | 2 | 321.4 | 20.3 | 21.0 | 1.8 |
| 0 0 16 | 3.6939 | 24.07 | 2 | 163.1 | 5.2 | 48.5 | 9.6 |
| 1 0 7 | 3.6715 | 24.22 | 2 | 267.4 | 13.8 | 23.3 | 2.2 |
| 1 0 −8 | 3.6554 | 24.33 | 2 | 167.3 | 5.4 | 1.9 | 0.0 |
| 0 1 8 | 3.6176 | 24.59 | 2 | 484.2 | 43.9 | 30.8 | 3.7 |
| 0 1 −9 | 3.5910 | 24.77 | 2 | 655.5 | 79.1 | 63.8 | 15.8 |
| 1 0 8 | 3.5642 | 24.96 | 2 | 392.2 | 27.9 | 8.2 | 0.3 |
| 1 0 −9 | 3.5474 | 25.08 | 2 | 746.5 | 100.0 | 64.7 | 15.8 |
| 0 1 9 | 3.5028 | 25.41 | 2 | 398.6 | 27.7 | 48.4 | 8.7 |
| 0 0 17 | 3.4766 | 25.60 | 2 | 452.0 | 35.1 | 47.0 | 8.0 |
| 0 1 −10 | 3.4760 | 25.61 | 2 | 360.7 | 22.4 | 62.3 | 14.1 |
| 1 0 9 | 3.4538 | 25.77 | 2 | 354.6 | 21.3 | 48.5 | 8.5 |
| 1 0 −10 | 3.4368 | 25.90 | 2 | 283.3 | 13.5 | 50.7 | 9.2 |
| 0 1 10 | 3.3872 | 26.29 | 2 | 444.9 | 32.2 | 63.1 | 13.8 |
| 0 1 −11 | 3.3604 | 26.50 | 2 | 347.8 | 19.3 | 63.5 | 13.7 |
| 1 0 10 | 3.3424 | 26.65 | 2 | 444.7 | 31.2 | 63.8 | 13.7 |
| 1 0 −11 | 3.3254 | 26.79 | 2 | 274.4 | 11.8 | 57.2 | 10.9 |
| 0 1 11 | 3.2723 | 27.23 | 2 | 425.0 | 27.3 | 67.0 | 14.5 |
| 0 1 −12 | 3.2457 | 27.46 | 2 | 298.0 | 13.2 | 53.7 | 9.2 |
| 1 0 11 | 3.2314 | 27.58 | 2 | 434.8 | 27.8 | 66.6 | 14.0 |
| 1 0 −12 | 3.2146 | 27.73 | 2 | 258.9 | 9.7 | 56.0 | 9.8 |
| 0 1 12 | 3.1592 | 28.23 | 2 | 336.6 | 15.8 | 58.2 | 10.2 |
| 0 1 −13 | 3.1333 | 28.46 | 2 | 208.7 | 6.0 | 36.5 | 4.0 |
| 1 0 12 | 3.1221 | 28.57 | 2 | 339.8 | 15.7 | 55.9 | 9.2 |
| 1 0 −13 | 3.1055 | 28.72 | 2 | 218.8 | 6.4 | 47.6 | 6.6 |
| 0 1 13 | 3.0490 | 29.27 | 2 | 203.9 | 5.4 | 39.8 | 4.5 |
| 1 0 13 | 3.0152 | 29.60 | 2 | 196.0 | 4.9 | 35.2 | 3.4 |
| 1 −1 0 | 2.9554 | 30.22 | 2 | 885.9 | 94.9 | 194.0 | 100.0 |
| 0 0 20 | 2.9551 | 30.22 | 2 | 265.4 | 8.5 | 7.2 | 0.1 |
| −1 1 1 | 2.9520 | 30.25 | 2 | 334.5 | 13.5 | 90.8 | 21.9 |
| 1 −1 1 | 2.9514 | 30.26 | 2 | 291.1 | 10.2 | 35.2 | 3.3 |
| 1 1 −1 | 2.9499 | 30.27 | 2 | 487.0 | 28.5 | 156.3 | 64.7 |
| 1 1 0 | 2.9476 | 30.30 | 2 | 667.7 | 53.6 | 135.3 | 48.4 |
| 1 1 −2 | 2.9448 | 30.33 | 2 | 228.1 | 6.2 | 20.1 | 1.1 |
| −1 1 2 | 2.9413 | 30.36 | 2 | 162.8 | 3.2 | 49.7 | 6.5 |
| 1 1 1 | 2.9381 | 30.40 | 2 | 401.0 | 19.2 | 67.0 | 11.8 |
| 1 1 −3 | 2.9325 | 30.46 | 2 | 183.1 | 4.0 | 24.2 | 1.5 |
| 1 1 2 | 2.9215 | 30.58 | 2 | 210.9 | 5.2 | 27.9 | 2.0 |
| 1 1 4 | 2.8686 | 31.15 | 2 | 148.3 | 2.5 | 40.8 | 4.2 |
| 1 1 5 | 2.8334 | 31.55 | 2 | 171.0 | 3.2 | 40.4 | 4.0 |
| 0 0 21 | 2.8144 | 31.77 | 2 | 318.7 | 11.0 | 14.1 | 0.5 |
| 0 0 22 | 2.6865 | 33.33 | 2 | 304.4 | 9.1 | 17.4 | 0.7 |
| 1 1 9 | 2.6496 | 33.80 | 2 | 148.9 | 2.1 | 56.8 | 7.0 |
| 1 1 10 | 2.5964 | 34.52 | 2 | 121.4 | 1.3 | 56.4 | 6.6 |
| 0 0 23 | 2.5697 | 34.89 | 2 | 232.7 | 4.8 | 14.2 | 0.4 |
| 1 −1 16 | 2.3054 | 39.04 | 2 | 243.0 | 4.1 | 59.7 | 5.9 |
| 1 1 −17 | 2.2943 | 39.24 | 2 | 399.2 | 10.9 | 31.4 | 1.6 |
| 1 1 16 | 2.2601 | 39.85 | 2 | 344.0 | 7.8 | 53.6 | 4.6 |
| −1 1 17 | 2.2539 | 39.97 | 2 | 377.9 | 9.4 | 49.2 | 3.8 |
| 1 −1 17 | 2.2495 | 40.05 | 2 | 316.3 | 6.5 | 40.3 | 2.6 |
| 1 1 −20 | 2.1302 | 42.40 | 2 | 204.7 | 2.4 | 61.8 | 5.5 |
| 0 2 −1 | 2.1073 | 42.88 | 2 | 662.8 | 24.6 | 209.9 | 61.8 |
| 0 2 0 | 2.1066 | 42.90 | 2 | 519.7 | 15.1 | 146.0 | 29.9 |
| 0 2 −2 | 2.1054 | 42.92 | 2 | 262.4 | 3.9 | 92.3 | 11.9 |
| 0 2 1 | 2.1032 | 42.97 | 2 | 335.7 | 6.3 | 92.4 | 11.9 |
| 0 1 24 | 2.1012 | 43.01 | 2 | 272.8 | 4.1 | 72.8 | 7.4 |
| 0 2 −3 | 2.1007 | 43.02 | 2 | 132.5 | 1.0 | 52.7 | 3.9 |
| 1 1 19 | 2.0979 | 43.08 | 2 | 166.4 | 1.5 | 61.2 | 5.2 |
| 0 2 2 | 2.0972 | 43.10 | 2 | 230.3 | 2.9 | 60.4 | 5.1 |
| −1 1 20 | 2.0917 | 43.22 | 2 | 293.2 | 4.7 | 71.1 | 7.0 |
| 1 0 24 | 2.0889 | 43.28 | 2 | 365.4 | 7.3 | 86.5 | 10.3 |
| 1 −1 20 | 2.0876 | 43.31 | 2 | 276.2 | 4.2 | 73.4 | 7.4 |
| 0 1 −25 | 2.0862 | 43.34 | 2 | 531.2 | 15.5 | 139.1 | 26.6 |
| 1 0 −25 | 2.0792 | 43.49 | 2 | 410.9 | 9.2 | 95.7 | 12.5 |
| 1 1 −21 | 2.0777 | 43.52 | 2 | 261.6 | 3.7 | 82.4 | 9.3 |
| 2 0 −1 | 2.0689 | 43.72 | 2 | 329.1 | 5.8 | 117.2 | 18.6 |
| 2 0 0 | 2.0680 | 43.74 | 2 | 515.1 | 14.2 | 135.9 | 25.0 |
| 2 0 −2 | 2.0672 | 43.76 | 2 | 345.8 | 6.4 | 84.5 | 9.7 |
| 2 0 1 | 2.0646 | 43.81 | 2 | 397.8 | 8.5 | 109.7 | 16.2 |
| 2 0 −3 | 2.0630 | 43.85 | 2 | 301.7 | 4.9 | 77.4 | 8.1 |
| 2 0 2 | 2.0587 | 43.95 | 2 | 250.8 | 3.3 | 76.5 | 7.9 |
| 2 0 −4 | 2.0564 | 44.00 | 2 | 204.1 | 2.2 | 56.6 | 4.3 |
| 1 1 20 | 2.0462 | 44.23 | 2 | 247.2 | 3.2 | 78.3 | 8.1 |
| −1 1 21 | 2.0401 | 44.37 | 2 | 360.5 | 6.8 | 96.8 | 12.4 |
| 0 1 25 | 2.0380 | 44.41 | 2 | 521.3 | 14.1 | 124.5 | 20.4 |
| 1 −1 21 | 2.0361 | 44.46 | 2 | 364.0 | 6.8 | 100.1 | 13.2 |
| 1 0 25 | 2.0267 | 44.68 | 2 | 479.7 | 11.8 | 124.8 | 20.3 |
| 1 1 −22 | 2.0266 | 44.68 | 2 | 286.3 | 4.2 | 89.5 | 10.4 |
| 0 1 −26 | 2.0238 | 44.74 | 2 | 380.8 | 7.4 | 88.9 | 10.3 |
| 1 0 −26 | 2.0175 | 44.89 | 2 | 506.1 | 13.0 | 132.4 | 22.7 |
| 1 1 21 | 1.9958 | 45.41 | 2 | 338.8 | 5.7 | 90.4 | 10.4 |
| −1 1 22 | 1.9899 | 45.55 | 2 | 360.3 | 6.4 | 102.7 | 13.3 |
| 1 −1 22 | 1.9859 | 45.65 | 2 | 383.1 | 7.2 | 107.3 | 14.5 |
| 1 1 −23 | 1.9768 | 45.87 | 2 | 277.7 | 3.7 | 85.0 | 9.0 |
| 1 1 22 | 1.9469 | 46.61 | 2 | 367.9 | 6.3 | 94.4 | 10.8 |
| −1 1 23 | 1.9411 | 46.76 | 2 | 289.3 | 3.9 | 90.1 | 9.8 |
| 1 −1 23 | 1.9372 | 46.86 | 2 | 322.0 | 4.8 | 91.2 | 10.0 |
| 1 1 −24 | 1.9284 | 47.09 | 2 | 246.8 | 2.8 | 75.1 | 6.7 |
| 2 0 −12 | 1.9272 | 47.12 | 2 | 148.6 | 1.0 | 59.1 | 4.2 |
| 1 1 23 | 1.8995 | 47.85 | 2 | 314.5 | 4.3 | 80.9 | 7.6 |
| −1 1 24 | 1.8937 | 48.00 | 2 | 185.2 | 1.5 | 63.8 | 4.7 |
| 1 −1 24 | 1.8900 | 48.10 | 2 | 205.3 | 1.8 | 60.4 | 4.2 |
| 1 1 −25 | 1.8815 | 48.33 | 2 | 203.1 | 1.8 | 62.5 | 4.4 |
| 1 −2 8 | 1.8259 | 49.91 | 2 | 360.0 | 5.2 | 35.5 | 1.4 |
| 0 2 −17 | 1.8239 | 49.96 | 2 | 349.1 | 4.8 | 37.8 | 1.5 |
| 1 2 −9 | 1.8213 | 50.04 | 2 | 410.9 | 6.7 | 44.4 | 2.1 |
| −1 2 8 | 1.8164 | 50.18 | 2 | 414.8 | 6.8 | 32.9 | 1.2 |
| 0 2 16 | 1.8088 | 50.41 | 2 | 290.5 | 3.3 | 61.1 | 4.0 |
| 2 1 −9 | 1.8030 | 50.58 | 2 | 438.0 | 7.4 | 49.6 | 2.6 |
| 1 2 8 | 1.8014 | 50.63 | 2 | 393.7 | 6.0 | 55.1 | 3.2 |
| 2 1 7 | 1.7968 | 50.77 | 2 | 465.6 | 8.3 | 54.9 | 3.2 |
| 1 −2 10 | 1.7965 | 50.78 | 2 | 288.9 | 3.2 | 61.2 | 3.9 |
| −2 1 9 | 1.7950 | 50.83 | 2 | 488.8 | 9.1 | 58.0 | 3.5 |
| 0 0 33 | 1.7910 | 50.95 | 2 | 393.6 | 5.9 | 110.4 | 12.7 |
| 1 −2 11 | 1.7799 | 51.29 | 2 | 334.8 | 4.2 | 67.3 | 4.7 |
| −1 2 11 | 1.7678 | 51.67 | 2 | 325.7 | 3.9 | 70.5 | 5.1 |
| −2 1 11 | 1.7642 | 51.78 | 2 | 254.8 | 2.4 | 61.5 | 3.8 |
| 1 0 −31 | 1.7513 | 52.19 | 2 | 234.8 | 2.0 | 65.4 | 4.3 |
| −1 2 12 | 1.7493 | 52.25 | 2 | 295.4 | 3.1 | 65.6 | 4.3 |
| 0 0 34 | 1.7383 | 52.61 | 2 | 406.1 | 5.8 | 101.3 | 10.2 |
| 1 0 −32 | 1.7053 | 53.71 | 2 | 256.8 | 2.2 | 66.2 | 4.2 |
| 0 1 32 | 1.6748 | 54.77 | 2 | 331.2 | 3.5 | 78.5 | 5.7 |
| 1 0 32 | 1.6681 | 55.00 | 2 | 314.6 | 3.2 | 71.1 | 4.7 |
| 0 1 33 | 1.6322 | 56.32 | 2 | 328.8 | 3.3 | 80.8 | 5.8 |
| 1 0 33 | 1.6260 | 56.55 | 2 | 326.6 | 3.2 | 79.8 | 5.6 |
| 1 0 34 | 1.5858 | 58.12 | 2 | 258.8 | 1.9 | 67.4 | 3.8 |
| 1 1 32 | 1.5375 | 60.13 | 2 | 263.0 | 1.8 | 89.0 | 6.4 |
| −1 1 33 | 1.5330 | 60.33 | 2 | 335.8 | 2.9 | 106.7 | 9.1 |
| 1 −1 33 | 1.5303 | 60.44 | 2 | 435.0 | 4.9 | 140.3 | 15.7 |
| 1 1 −34 | 1.5244 | 60.70 | 2 | 545.5 | 7.6 | 164.5 | 21.4 |
| 1 1 33 | 1.5040 | 61.62 | 2 | 398.6 | 3.9 | 108.9 | 9.2 |
| −1 1 34 | 1.4996 | 61.82 | 2 | 369.2 | 3.3 | 102.1 | 8.0 |
| 1 −2 25 | 1.4789 | 62.78 | 2 | 414.3 | 4.1 | 112.8 | 9.6 |
| 2 −2 0 | 1.4777 | 62.84 | 2 | 339.4 | 2.7 | 115.4 | 10.0 |
| −2 2 1 | 1.4773 | 62.86 | 2 | 441.8 | 4.6 | 129.1 | 12.5 |
| 2 −2 1 | 1.4771 | 62.86 | 2 | 294.9 | 2.1 | 76.7 | 4.4 |
| 2 −2 2 | 1.4757 | 62.93 | 2 | 238.3 | 1.3 | 71.6 | 3.8 |
| 2 2 −2 | 1.4749 | 62.97 | 2 | 343.2 | 2.8 | 116.9 | 10.2 |
| 2 2 −1 | 1.4748 | 62.97 | 2 | 448.1 | 4.7 | 138.5 | 14.4 |
| 1 2 −26 | 1.4741 | 63.01 | 2 | 441.1 | 4.6 | 122.3 | 11.2 |
| 2 −1 24 | 1.4731 | 63.06 | 2 | 398.4 | 3.7 | 110.7 | 9.2 |
| −2 1 25 | 1.4714 | 63.13 | 2 | 244.9 | 1.4 | 72.4 | 3.9 |
| 1 2 24 | 1.4654 | 63.42 | 2 | 349.5 | 2.8 | 105.6 | 8.3 |
| 2 1 −26 | 1.4649 | 63.45 | 2 | 458.8 | 4.9 | 133.2 | 13.2 |
| −1 2 25 | 1.4633 | 63.53 | 2 | 399.5 | 3.7 | 120.9 | 10.8 |
| 2 1 24 | 1.4547 | 63.95 | 2 | 411.9 | 3.9 | 109.7 | 8.8 |
| 2 −1 25 | 1.4508 | 64.14 | 2 | 268.7 | 1.6 | 79.5 | 4.6 |
| −2 1 26 | 1.4491 | 64.22 | 2 | 383.6 | 3.3 | 103.4 | 7.8 |
| 0 0 42 | 1.4072 | 66.38 | 2 | 240.5 | 1.2 | 74.9 | 3.9 |
| 0 0 43 | 1.3745 | 68.17 | 2 | 282.8 | 1.6 | 91.1 | 5.6 |
| 0 2 −34 | 1.3591 | 69.05 | 2 | 431.3 | 3.6 | 123.4 | 10.0 |
| 2 0 32 | 1.3577 | 69.13 | 2 | 337.2 | 2.2 | 118.0 | 9.2 |
| 3 0 7 | 1.3543 | 69.33 | 2 | 462.6 | 4.1 | 60.1 | 2.4 |
| 2 0 −34 | 1.3505 | 69.55 | 2 | 383.5 | 2.8 | 101.6 | 6.7 |
| 0 2 33 | 1.3464 | 69.79 | 2 | 371.5 | 2.6 | 108.9 | 7.7 |
| 0 0 44 | 1.3432 | 69.99 | 2 | 263.7 | 1.3 | 92.6 | 5.6 |

### Limits

As a test, six supercells were drawn from the harmonic phonons' own distribution of displacements, with zero-point motion. This is the rms force that the harmonic constants miss in them, as a share of the whole, at the first of 100, 300 and 600 K where it passes 40%. The test's supercell is smaller than the phonons', and has harmonic constants of its own. A large share need not shift an element's mean frequency much.

| T (K) | All atoms of S7 | F | Xe | Hg |
| --- | --- | --- | --- | --- |
| 300 | 33% | 36% | 22% | 42% |
| 600 | 58% | 60% | 33% | 71% |

Texture, absorption, anomalous scattering and diffuse scattering are left out. Neutrons are strongly absorbed by natural Hg, and that absorption is left out. With the force constants interpolated between the supercell's own wave vectors, S7 has imaginary modes down to 0.33i THz, which are left out of any sum that meets them. At q = (1/2, 1/2, 0) in the conventional cell's reciprocal axes, interpolation gives 0.33i THz, and a supercell that holds that wave vector gives 0.14i THz. So the potential has a weak instability there, and values that hang on the lowest modes are unsure. In S7 58% of the rms force at 600 K isn't harmonic, so its values at that temperature and above are rough. For Hg in S7 42% of the rms force isn't harmonic at 300 K, so that element's motion is rough from there. No separate long-range electric term is added to the phonons, so the splitting of longitudinal from transverse optical modes is missing at Γ and rough near it.

## Local structure and the atoms' vibrations of polymorph S7

The phonons here are calculated in the learned interatomic potential that was used for the structure search.

Total scattering and X-ray absorption fine structure see distances between atoms, blurred by vibration. Neighbours tend to move together, so the blur is less than their separate motions would give. For two atoms joined by the unit vector d, the mean square relative displacement is σ² = d·U₁·d + d·U₂·d − 2⟨(d·u₁)(d·u₂)⟩, where U is an atom's own mean square displacement and the last term is summed over all the phonons with their phases.

### Polymorph S7

The phonons are the learned potential's, from a supercell of 3564 atoms and a mesh of 16×16×2 wave vectors. Distances are those of its static structure, with no thermal expansion.

#### Near contacts

Each row is a set of contacts that symmetry makes equal, in the first shell of its two elements. Two elements are listed if their shortest distance is within 1.25 times the larger of their nearest-neighbour distances. A shell ends at the widest gap in their distances that begins within 1.35 times the shortest. σ² is in Å². The last column is the share of the two atoms' separate motion at 300 K that their moving together removes.

| Pair | Length (Å) | In the primitive cell | σ² at 20 K | σ² at 100 K | σ² at 200 K | σ² at 300 K | σ² at 450 K | σ² at 600 K | Correlation |
| --- | --- | --- | --- | --- | --- | --- | --- | --- | --- |
| Xe–F | 1.991 | 1 | 0.0020 | 0.0020 | 0.0021 | 0.0024 | 0.0030 | 0.0038 | 93% |
| Xe–F | 1.991 | 1 | 0.0020 | 0.0020 | 0.0021 | 0.0024 | 0.0030 | 0.0037 | 94% |
| Xe–F | 1.994 | 1 | 0.0020 | 0.0020 | 0.0021 | 0.0024 | 0.0029 | 0.0036 | 93% |
| Xe–F | 1.998 | 1 | 0.0020 | 0.0020 | 0.0021 | 0.0024 | 0.0030 | 0.0037 | 93% |
| Xe–F | 1.998 | 1 | 0.0020 | 0.0020 | 0.0021 | 0.0024 | 0.0030 | 0.0037 | 93% |
| Xe–F | 1.998 | 1 | 0.0020 | 0.0020 | 0.0021 | 0.0024 | 0.0030 | 0.0037 | 93% |
| Xe–F | 1.999 | 1 | 0.0020 | 0.0020 | 0.0021 | 0.0024 | 0.0030 | 0.0037 | 93% |
| Xe–F | 1.999 | 1 | 0.0020 | 0.0020 | 0.0021 | 0.0024 | 0.0030 | 0.0037 | 93% |
| Xe–F | 1.999 | 1 | 0.0020 | 0.0020 | 0.0021 | 0.0024 | 0.0030 | 0.0037 | 93% |
| Xe–F | 1.999 | 1 | 0.0020 | 0.0020 | 0.0021 | 0.0024 | 0.0030 | 0.0037 | 93% |
| Xe–F | 1.999 | 1 | 0.0020 | 0.0020 | 0.0021 | 0.0024 | 0.0030 | 0.0037 | 93% |
| Xe–F | 1.999 | 1 | 0.0020 | 0.0020 | 0.0021 | 0.0024 | 0.0030 | 0.0037 | 93% |
| Xe–F | 1.999 | 1 | 0.0020 | 0.0020 | 0.0021 | 0.0024 | 0.0030 | 0.0037 | 93% |
| Xe–F | 1.999 | 1 | 0.0020 | 0.0020 | 0.0021 | 0.0024 | 0.0030 | 0.0037 | 93% |
| Xe–F | 1.999 | 1 | 0.0020 | 0.0020 | 0.0021 | 0.0024 | 0.0030 | 0.0037 | 93% |
| Xe–F | 1.999 | 1 | 0.0020 | 0.0020 | 0.0021 | 0.0024 | 0.0030 | 0.0037 | 93% |
| Xe–F | 1.999 | 1 | 0.0020 | 0.0020 | 0.0021 | 0.0024 | 0.0030 | 0.0037 | 93% |
| Xe–F | 1.999 | 1 | 0.0020 | 0.0020 | 0.0021 | 0.0024 | 0.0030 | 0.0037 | 93% |
| Xe–F | 1.999 | 1 | 0.0020 | 0.0020 | 0.0021 | 0.0024 | 0.0030 | 0.0037 | 93% |
| Xe–F | 1.999 | 1 | 0.0020 | 0.0020 | 0.0021 | 0.0024 | 0.0030 | 0.0037 | 93% |
| Xe–F | 2.000 | 1 | 0.0020 | 0.0020 | 0.0021 | 0.0024 | 0.0030 | 0.0037 | 93% |
| Xe–F | 2.001 | 1 | 0.0020 | 0.0020 | 0.0021 | 0.0024 | 0.0030 | 0.0037 | 93% |
| Xe–F | 2.012 | 1 | 0.0021 | 0.0021 | 0.0023 | 0.0026 | 0.0033 | 0.0041 | 93% |
| Xe–F | 2.021 | 1 | 0.0022 | 0.0022 | 0.0023 | 0.0027 | 0.0035 | 0.0043 | 92% |
| Hg–F | 1.962 | 1 | 0.0018 | 0.0018 | 0.0019 | 0.0021 | 0.0026 | 0.0033 | 95% |
| Hg–F | 1.981 | 1 | 0.0019 | 0.0019 | 0.0021 | 0.0024 | 0.0030 | 0.0037 | 94% |
| Hg–F | 1.996 | 1 | 0.0020 | 0.0020 | 0.0022 | 0.0026 | 0.0033 | 0.0041 | 91% |
| Hg–F | 2.033 | 1 | 0.0022 | 0.0025 | 0.0030 | 0.0038 | 0.0051 | 0.0065 | 87% |
| Hg–F | 2.042 | 1 | 0.0023 | 0.0024 | 0.0028 | 0.0034 | 0.0046 | 0.0058 | 90% |
| Hg–F | 2.056 | 1 | 0.0024 | 0.0025 | 0.0029 | 0.0036 | 0.0048 | 0.0062 | 87% |
| Hg–F | 2.059 | 1 | 0.0024 | 0.0025 | 0.0030 | 0.0037 | 0.0050 | 0.0064 | 87% |
| Hg–F | 2.061 | 1 | 0.0024 | 0.0026 | 0.0031 | 0.0038 | 0.0052 | 0.0066 | 86% |
| Hg–F | 2.061 | 1 | 0.0024 | 0.0026 | 0.0031 | 0.0038 | 0.0052 | 0.0066 | 86% |
| Hg–F | 2.062 | 1 | 0.0024 | 0.0026 | 0.0031 | 0.0039 | 0.0052 | 0.0067 | 86% |
| Hg–F | 2.063 | 1 | 0.0024 | 0.0026 | 0.0031 | 0.0039 | 0.0053 | 0.0067 | 85% |
| Hg–F | 2.071 | 1 | 0.0026 | 0.0032 | 0.0044 | 0.0058 | 0.0081 | 0.0105 | 83% |

Where a shell is narrow, a measurement sees its thermal σ² and the static variance of its lengths added together. By kind, and split at any gap of over 0.2 Å, these are:

| Pair | Contacts in the primitive cell | Mean length (Å) | Static variance (Å²) | Thermal σ² at 20 K (Å²) | At 300 K | Range of lengths (Å) | Range of σ² at 300 K |
| --- | --- | --- | --- | --- | --- | --- | --- |
| Xe–F | 24 | 2.000 | 0.0000 | 0.0020 | 0.0024 | 1.991 to 2.021 | 0.0024 to 0.0027 |
| Hg–F | 12 | 2.037 | 0.0012 | 0.0023 | 0.0036 | 1.962 to 2.071 | 0.0021 to 0.0058 |

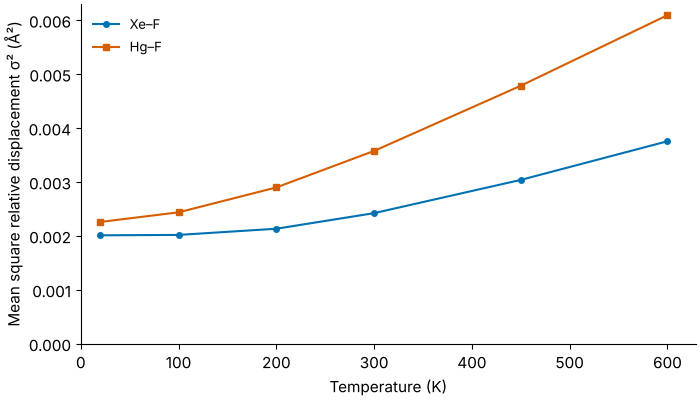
The mean σ² of each kind of near contact in S7. A stiff bond has a small value that rises slowly.

#### Pair distribution

Every pair within 13.5 Å adds a Gaussian of variance σ² at its distance. With ρᵢⱼ(r) the pairs of two elements per Å and per atom, each counted from both of its atoms, ρ the atoms per Å³ and w an element's weight, G(r) = Σ wᵢ·wⱼ·ρᵢⱼ(r)/(⟨w⟩²·r) − 4πr·ρ. Here ρ = 1/18.442. For X-rays w is taken as the atomic number, and for neutrons it is the natural element's scattering length in pymatgen's table. At 300 K, in 1/Å²:

| r (Å) | X-rays | neutrons |
| --- | --- | --- |
| 1.20 | −0.82 | −0.82 |
| 1.30 | −0.89 | −0.89 |
| 1.40 | −0.95 | −0.95 |
| 1.50 | −1.02 | −1.02 |
| 1.60 | −1.09 | −1.09 |
| 1.70 | −1.16 | −1.16 |
| 1.80 | −1.22 | −1.22 |
| 1.90 | −0.77 | −0.60 |
| 2.00 | 2.15 | 3.20 |
| 2.10 | −0.32 | 0.37 |
| 2.20 | −1.37 | −1.25 |
| 2.30 | −1.35 | −1.15 |
| 2.40 | −1.05 | −0.53 |
| 2.50 | −0.72 | 0.22 |
| 2.60 | −0.68 | 0.56 |
| 2.70 | −0.94 | 0.52 |
| 2.80 | −1.18 | 0.57 |
| 2.90 | −1.22 | 0.70 |
| 3.00 | −1.08 | 0.68 |
| 3.10 | −0.79 | 0.54 |
| 3.20 | −0.52 | 0.36 |
| 3.30 | −0.46 | 0.08 |
| 3.40 | −0.69 | −0.33 |
| 3.50 | −1.13 | −0.79 |
| 3.60 | −1.41 | −1.09 |
| 3.70 | −0.83 | −0.93 |
| 3.80 | 1.23 | −0.10 |
| 3.90 | 3.97 | 1.22 |
| 4.00 | 5.11 | 2.11 |
| 4.10 | 4.05 | 1.43 |
| 4.20 | 2.75 | 1.04 |
| 4.30 | 2.29 | 1.24 |
| 4.40 | 2.69 | 1.68 |
| 4.50 | 3.37 | 2.03 |
| 4.60 | 3.14 | 1.96 |
| 4.70 | 1.71 | 1.34 |
| 4.80 | 0.03 | 0.48 |
| 4.90 | −1.07 | −0.17 |
| 5.00 | −1.65 | −0.54 |
| 5.10 | −2.00 | −0.85 |
| 5.20 | −2.24 | −1.25 |
| 5.30 | −2.42 | −1.64 |
| 5.40 | −2.51 | −1.84 |
| 5.50 | −2.32 | −1.67 |
| 5.60 | −1.59 | −1.08 |
| 5.70 | −0.47 | −0.30 |
| 5.80 | 0.36 | 0.24 |
| 5.90 | 0.35 | 0.33 |
| 6.00 | −0.21 | 0.28 |
| 6.10 | −0.60 | 0.47 |
| 6.20 | −0.55 | 0.92 |
| 6.30 | −0.33 | 1.35 |
| 6.40 | −0.19 | 1.49 |
| 6.50 | −0.05 | 1.43 |
| 6.60 | 0.36 | 1.36 |
| 6.70 | 0.93 | 1.35 |
| 6.80 | 1.35 | 1.33 |
| 6.90 | 1.53 | 1.27 |
| 7.00 | 1.68 | 1.17 |
| 7.10 | 1.90 | 0.96 |
| 7.20 | 1.98 | 0.57 |
| 7.30 | 1.64 | 0.06 |
| 7.40 | 0.99 | −0.37 |
| 7.50 | 0.33 | −0.61 |
| 7.60 | −0.19 | −0.68 |
| 7.70 | −0.36 | −0.56 |
| 7.80 | 0.01 | −0.21 |
| 7.90 | 0.64 | 0.20 |
| 8.00 | 0.88 | 0.35 |

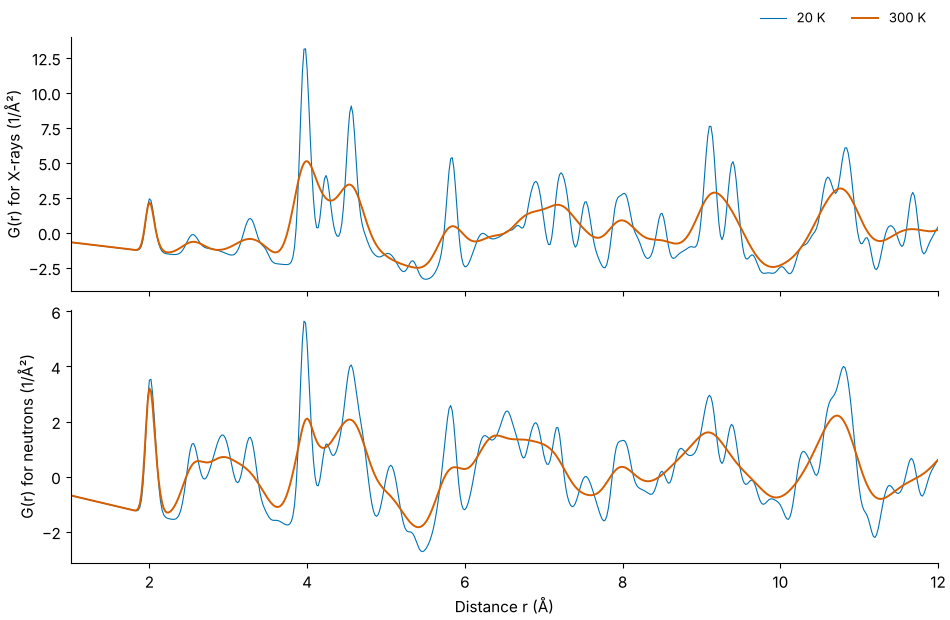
The reduced pair distribution function of S7 at 20 and 300 K, weighted for X-rays and for neutrons. The peaks' widths come from harmonic vibration alone, with no instrument's blur.

#### Kinetic energies and isotopes

An atom's kinetic energy K is half of its share of every mode's energy, and its mean force constant is its mass times its mean square angular frequency. K exceeds the classical 3kT/2 by an amount that, when hot, goes as the force constant over the mass, so among one element's sites the stiffest draws the heavy isotopes most. Modes too soft to count elsewhere are given their classical energy here. For a nominal isotope one unit heavier than the element's mean mass m, whether or not it has one, ln β = (K/kT − 3/2)/(m + 1), to first order in the mass. For the first site below at 300 K that is (45.433/25.852 − 1.5)/(19.00 + 1) = 12.87×10⁻³. Between two phases at equilibrium the difference of their 1000 ln β is the vibrational part of the fractionation, per thousand. In the heaviest elements the nucleus's size matters more.

| Element | Atoms | Nearest neighbour (Å) | K at 20 K (meV) | K at 300 K | K at 600 K | Force constant (N/m) | 1000 ln β at 300 K | At 600 K |
| --- | --- | --- | --- | --- | --- | --- | --- | --- |
| F | 1 | 1.999 | 24.019 | 45.433 | 81.073 | 108 | 12.87 | 3.40 |
| F | 1 | 1.999 | 24.023 | 45.437 | 81.075 | 108 | 12.88 | 3.40 |
| F | 1 | 1.999 | 24.016 | 45.431 | 81.072 | 108 | 12.87 | 3.40 |
| F | 1 | 1.999 | 24.024 | 45.437 | 81.076 | 108 | 12.88 | 3.40 |
| F | 1 | 1.999 | 24.015 | 45.430 | 81.072 | 108 | 12.87 | 3.40 |
| F | 1 | 1.998 | 24.026 | 45.440 | 81.077 | 108 | 12.89 | 3.41 |
| F | 1 | 1.999 | 24.019 | 45.434 | 81.074 | 108 | 12.87 | 3.40 |
| F | 1 | 1.999 | 24.019 | 45.434 | 81.074 | 108 | 12.87 | 3.40 |
| F | 1 | 1.999 | 24.019 | 45.433 | 81.074 | 108 | 12.87 | 3.40 |
| F | 1 | 1.999 | 24.023 | 45.436 | 81.075 | 108 | 12.88 | 3.40 |
| F | 1 | 1.999 | 24.019 | 45.433 | 81.074 | 108 | 12.87 | 3.40 |
| F | 1 | 1.999 | 24.023 | 45.436 | 81.075 | 108 | 12.88 | 3.40 |
| F | 1 | 1.994 | 24.074 | 45.524 | 81.127 | 110 | 13.05 | 3.45 |
| F | 1 | 1.991 | 24.091 | 45.486 | 81.106 | 109 | 12.98 | 3.43 |
| F | 1 | 1.999 | 24.019 | 45.428 | 81.070 | 108 | 12.86 | 3.40 |
| F | 1 | 2.001 | 23.955 | 45.393 | 81.051 | 107 | 12.80 | 3.38 |
| F | 1 | 1.999 | 24.018 | 45.433 | 81.073 | 108 | 12.87 | 3.40 |
| F | 1 | 1.998 | 24.027 | 45.442 | 81.079 | 108 | 12.89 | 3.41 |
| F | 1 | 2.063 | 23.708 | 44.652 | 80.621 | 94 | 11.36 | 2.96 |
| F | 1 | 2.071 | 22.940 | 44.381 | 80.477 | 89 | 10.84 | 2.82 |
| F | 1 | 2.033 | 22.575 | 44.671 | 80.657 | 95 | 11.40 | 3.00 |
| F | 1 | 1.981 | 25.303 | 46.020 | 81.404 | 119 | 14.01 | 3.72 |
| F | 1 | 2.021 | 24.195 | 45.150 | 80.899 | 102 | 12.32 | 3.23 |
| F | 1 | 1.962 | 24.507 | 46.054 | 81.450 | 120 | 14.07 | 3.77 |
| F | 1 | 2.042 | 23.886 | 44.862 | 80.741 | 98 | 11.77 | 3.08 |
| F | 1 | 2.056 | 23.939 | 44.723 | 80.658 | 95 | 11.50 | 3.00 |
| F | 1 | 2.059 | 23.689 | 44.650 | 80.621 | 94 | 11.36 | 2.96 |
| F | 1 | 2.061 | 23.610 | 44.612 | 80.600 | 93 | 11.28 | 2.94 |
| F | 1 | 2.062 | 23.581 | 44.601 | 80.594 | 93 | 11.26 | 2.94 |
| F | 1 | 2.061 | 23.630 | 44.626 | 80.607 | 93 | 11.31 | 2.95 |
| F | 1 | 2.000 | 23.993 | 45.419 | 81.065 | 108 | 12.84 | 3.39 |
| F | 1 | 1.999 | 24.004 | 45.421 | 81.066 | 108 | 12.85 | 3.40 |
| F | 1 | 1.991 | 24.125 | 45.504 | 81.115 | 109 | 13.01 | 3.44 |
| F | 1 | 1.998 | 23.927 | 45.412 | 81.063 | 108 | 12.83 | 3.39 |
| F | 1 | 1.996 | 22.522 | 45.096 | 80.910 | 103 | 12.22 | 3.24 |
| F | 1 | 2.012 | 25.545 | 45.730 | 81.211 | 112 | 13.45 | 3.53 |
| Xe | 1 | 1.999 | 10.789 | 40.817 | 78.627 | 227 | 0.60 | 0.16 |
| Xe | 1 | 1.998 | 10.788 | 40.817 | 78.627 | 227 | 0.60 | 0.16 |
| Xe | 1 | 1.991 | 10.753 | 40.752 | 78.589 | 219 | 0.58 | 0.15 |
| Xe | 1 | 1.999 | 10.789 | 40.817 | 78.627 | 227 | 0.60 | 0.16 |
| Xe | 1 | 1.999 | 10.788 | 40.817 | 78.627 | 227 | 0.60 | 0.16 |
| Xe | 1 | 1.999 | 10.788 | 40.817 | 78.627 | 227 | 0.60 | 0.16 |
| Xe | 1 | 1.994 | 10.762 | 40.820 | 78.629 | 228 | 0.60 | 0.16 |
| Xe | 1 | 1.999 | 10.788 | 40.817 | 78.627 | 227 | 0.60 | 0.16 |
| Xe | 1 | 1.998 | 10.788 | 40.817 | 78.627 | 227 | 0.60 | 0.16 |
| Xe | 1 | 1.999 | 10.786 | 40.815 | 78.626 | 227 | 0.60 | 0.16 |
| Xe | 1 | 1.998 | 10.760 | 40.814 | 78.625 | 227 | 0.60 | 0.16 |
| Xe | 1 | 1.991 | 10.669 | 40.753 | 78.592 | 219 | 0.58 | 0.15 |
| Hg | 1 | 2.033 | 8.140 | 39.903 | 78.143 | 189 | 0.22 | 0.06 |
| Hg | 1 | 1.962 | 8.369 | 40.268 | 78.351 | 259 | 0.29 | 0.08 |
| Hg | 1 | 2.056 | 8.390 | 39.928 | 78.155 | 193 | 0.22 | 0.06 |
| Hg | 1 | 2.061 | 8.372 | 39.916 | 78.148 | 191 | 0.22 | 0.06 |
| Hg | 1 | 2.061 | 8.367 | 39.914 | 78.147 | 191 | 0.22 | 0.06 |
| Hg | 1 | 1.996 | 8.423 | 40.077 | 78.239 | 221 | 0.25 | 0.07 |

### Limits

As a test, six supercells were drawn from the harmonic phonons' own distribution of displacements, with zero-point motion. This is the rms force that the harmonic constants miss in them, as a share of the whole, at the first of 100, 300 and 600 K where it passes 40%. The test's supercell is smaller than the phonons', and has harmonic constants of its own. A large share need not shift an element's mean frequency much.

| T (K) | All atoms of S7 | F | Xe | Hg |
| --- | --- | --- | --- | --- |
| 300 | 33% | 36% | 22% | 42% |
| 600 | 58% | 60% | 33% | 71% |

The motion is harmonic, so the peaks are symmetric. These values have no error bar of their own. With the force constants interpolated between the supercell's own wave vectors, S7 has imaginary modes down to 0.33i THz, which are left out of any sum that meets them. At q = (1/2, 1/2, 0) in the conventional cell's reciprocal axes, interpolation gives 0.33i THz, and a supercell that holds that wave vector gives 0.14i THz. So the potential has a weak instability there, and values that hang on the lowest modes are unsure. In S7 58% of the rms force at 600 K isn't harmonic, so its values at that temperature and above are rough. For Hg in S7 42% of the rms force isn't harmonic at 300 K, so that element's motion is rough from there. No separate long-range electric term is added to the phonons, so the splitting of longitudinal from transverse optical modes is missing at Γ and rough near it. Neutrons are strongly absorbed by natural Hg, and that absorption is left out.

## Optical properties of HgXe2F6 in polymorph S7

It is one ordered structure, in space group P1.

#### Set-up

The cell has 54 atoms, and these vectors in Å, which fix the axes x, y and z and all fractional coordinates: a₁ = (4.0145, 0.0010, 0.0018); a₂ = (-0.0117, 4.1349, -0.0045); a₃ = (-1.7343, -1.3481, 59.0031). The ground state is that of r²SCAN+rVV10 in VASP, at 600 eV on a 4×4×1 mesh, with 468 valence electrons.

```
       N       E                     dE             d eps       ncg     rms          rms(c)
DAV:   1    -0.725651342159E+03   -0.72565E+03   -0.95948E+00  7436   0.141E+01    0.379E+00
DAV:   2    -0.725452161881E+03    0.19918E+00   -0.10519E+00  8448   0.642E+00    0.192E+00
DAV:   3    -0.725446610366E+03    0.55515E-02   -0.22208E-01  8340   0.188E+00    0.120E+00
DAV:   4    -0.725446232681E+03    0.37769E-03   -0.49591E-02  8464   0.138E+00    0.554E-01
DAV:   5    -0.725445328310E+03    0.90437E-03   -0.34704E-03  8192   0.304E-01    0.230E-01
DAV:   6    -0.725445036911E+03    0.29140E-03   -0.24978E-03  8344   0.262E-01    0.860E-02
DAV:   7    -0.725445124282E+03   -0.87371E-04   -0.23315E-04  7720   0.632E-02    0.416E-02
DAV:   8    -0.725445143549E+03   -0.19267E-04   -0.28318E-05  3944   0.301E-02    0.201E-02
DAV:   9    -0.725445161388E+03   -0.17839E-04   -0.13066E-05  3664   0.276E-02    0.774E-03
DAV:  10    -0.725445161570E+03   -0.18187E-06   -0.90883E-06  3568   0.149E-02
   1 F= -.72544516E+03 E0= -.72544516E+03  d E =-.512969E-29
```

Its density was then held while many empty bands were found on other meshes. ε₂ is the sum of the squared dipoles of all the vertical transitions at each energy, broadened by Gaussians of 0.1 eV, since tetrahedra need too much memory in so large a cell. This treats electrons and holes as independent, so it has no excitons, no local fields and no transitions that need a phonon. These are the optical run's main settings.

```
ENCUT = 600
NBANDS = 509
ISMEAR = 0
SIGMA = 0.1
METAGGA = R2SCAN
LUSE_VDW = True
BPARAM = 11.95
CPARAM = 0.0093
ICHARG = 11
LOPTICS = True
OMEGAMAX = 120
NEDOS = 12001
CSHIFT = 1e-06
```

#### Convergence

Both meshes are moved off Γ by half a step, along each axis that has more than one point. A point that lies right on a light band's edge gives that edge too much weight, and here the edge is at Γ.

On the 4×3×1 mesh VASP's real part begins with the static tensor:

```
  frequency dependent      REAL DIELECTRIC FUNCTION (independent particle, no local field effects) density-density
     E(ev)        X           Y           Z
    0.000000    2.510403    2.479957    4.570486
```

On the 5×4×1 mesh VASP's real part begins with the static tensor:

```
  frequency dependent      REAL DIELECTRIC FUNCTION (independent particle, no local field effects) density-density
     E(ev)        X           Y           Z
    0.000000    2.521043    2.486639    4.571961
```

| Mesh | Distinct points | Bands | Complete to (eV) | Least direct gap (eV) | ε₁(0) along x | Along y | Along z | Mean |
| --- | --- | --- | --- | --- | --- | --- | --- | --- |
| 4×3×1 | 6 | 512 | 25.34 | 2.359 | 2.510 | 2.480 | 4.570 | 3.187 |
| 5×4×1 | 10 | 512 | 25.24 | 2.065 | 2.521 | 2.486 | 4.572 | 3.193 |

A run is complete up to its top band's lowest level, measured from the valence top. VASP rounds the number of bands up to suit its processors, so two meshes can have unlike numbers. The finer mesh is the one used from here on. As a check, the static limit was also summed directly from the dipoles at the mesh's points, as ε = 1 + (8π e²/V) Σ w r²/ΔE, where r² is the squared dipole as a mean over x, y and z, with e² = 14.400 eV Å, V = 979.43 Å³ and w each point's weight with its spins. That gives 3.193, against 3.193 from VASP. Up to 23 eV, where both runs are complete, this sum is 3.119 on the coarser mesh and 3.126 on the finer. The table shows how this sum and the oscillator strengths build up with the transitions' energy.

| Up to (eV) | ε₁(0) so far | Electrons' worth of strength |
| --- | --- | --- |
| 3 | 1.026 | 0.12 |
| 4 | 1.078 | 0.59 |
| 5 | 1.205 | 2.43 |
| 6 | 1.717 | 14.09 |
| 7 | 2.042 | 23.44 |
| 8 | 2.119 | 26.49 |
| 9 | 2.161 | 28.64 |
| 10 | 2.228 | 32.98 |
| 12 | 2.421 | 49.47 |
| 14 | 2.750 | 88.83 |
| 16 | 2.909 | 113.57 |
| 18 | 2.991 | 130.34 |
| 20 | 3.058 | 147.65 |
| 22 | 3.107 | 162.80 |
| 24 | 3.144 | 176.84 |
| 26 | 3.172 | 188.95 |
| 28 | 3.185 | 195.70 |
| 30 | 3.189 | 198.35 |
| all | 3.193 | 205.18 |

A complete set of bands would give about the cell's 468 electrons, so 263 are missing, all in transitions above 25.24 eV. One electron's strength at the energy ΔE adds (4π e² ħ²/mV)/ΔE² = 1.41 eV²/ΔE² to the static permittivity. So the permittivity here is too low, by at most 263 × 1.41/25.24² = 0.58, and by less as far as those transitions lie higher.

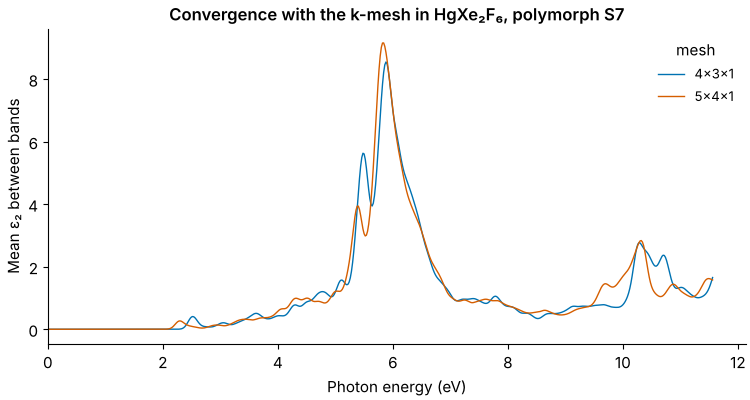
The mean ε₂ of transitions between bands on each k-mesh, as calculated, with no shift and no further smoothing.

#### The gap

The band edges were sought on the finer mesh and in a further run at the held density, at Γ and at the band edges' own points. These are VASP's levels in eV round the gap, where the edges and the least direct gap lie.

```
 k-point     2 :       0.0000    0.0000    0.0000
  band No.  band energies     occupation
    233      -0.7814      2.00000
    234      -0.7380      2.00000
    235       0.8372      0.00000
    236       1.5139      0.00000
```

So r²SCAN+rVV10 has the valence top at Γ and the conduction bottom at Γ, and its gap is 0.8372 − (-0.7380) = 1.575 eV. The least direct gap is 1.575 eV, at Γ.

A semilocal functional tends to make gaps too narrow, so the levels were calculated again in the hybrid HSE06. A gap needs fewer k-points than a spectrum does. It was run at 500 eV on a 2×2×1 mesh, with the band edges' own points added at no weight where the mesh lacks them. r²SCAN was run first with the same settings and no rVV10, to give the starting orbitals and a gap to compare with.

```
 k-point     1 :       0.0000    0.0000    0.0000
  band No.  band energies     occupation
    233      -0.7631      2.00000
    234      -0.7194      2.00000
    235       0.8990      0.00000
    236       1.5609      0.00000
```

Its gap is 0.8990 − (-0.7194) = 1.618 eV, and its least direct gap among these few points 1.618 eV. The hybrid then took these settings and cycles.

```
ENCUT = 500
NBANDS = 256
GGA = PE
LHFCALC = True
HFSCREEN = 0.20787
PRECFOCK = Fast
```

```
       N       E                     dE             d eps       ncg     rms          rms(c)
DAV:   1    -0.162698504843E+03   -0.16270E+03   -0.83702E+00  2408   0.989E+00    0.612E+00
DAV:   2    -0.162814253519E+03   -0.11575E+00   -0.60514E-01  2960   0.306E+00    0.514E+00
DAV:   3    -0.162802337412E+03    0.11916E-01   -0.25892E-02  2744   0.711E-01    0.399E+00
DAV:   4    -0.162795401079E+03    0.69363E-02   -0.79736E-03  2408   0.335E-01    0.300E+00
DAV:   5    -0.162792505569E+03    0.28955E-02   -0.20508E-03  1216   0.194E-01    0.221E+00
DAV:   6    -0.162791055786E+03    0.14498E-02   -0.11555E-03  1128   0.157E-01    0.165E+00
DAV:   7    -0.162790359883E+03    0.69590E-03   -0.87623E-04  1120   0.136E-01    0.121E+00
DAV:   8    -0.162790041513E+03    0.31837E-03   -0.55035E-04  1120   0.119E-01
   1 F= -.16279004E+03 E0= -.16279004E+03  d E =-.821865E-74
```

These are its levels at every point that was run.

```
 k-point     1 :       0.0000    0.0000    0.0000
  band No.  band energies     occupation
    233      -1.5280      2.00000
    234      -1.4834      2.00000
    235       1.3165      0.00000
    236       1.9999      0.00000
 k-point     2 :       0.5000    0.0000    0.0000
  band No.  band energies     occupation
    233      -1.9334      2.00000
    234      -1.7303      2.00000
    235       3.1605      0.00000
    236       3.3426      0.00000
 k-point     3 :       0.0000    0.5000    0.0000
  band No.  band energies     occupation
    233      -1.7621      2.00000
    234      -1.6262      2.00000
    235       3.1126      0.00000
    236       3.3046      0.00000
 k-point     4 :       0.5000    0.5000    0.0000
  band No.  band energies     occupation
    233      -1.8842      2.00000
    234      -1.7941      2.00000
    235       3.1027      0.00000
    236       3.2112      0.00000
```

The valence top lies at Γ and the conduction bottom at Γ, so the gap is 1.3165 − (-1.4834) = 2.800 eV. Among these points the least direct gap is 2.800 eV, at Γ. At the same settings the hybrid thus changes the gap by +1.181 eV. Those settings, with no rVV10, a lower cutoff and fewer points, take the gap from r²SCAN+rVV10's 1.575 to 1.618 eV, which no error bar here covers. Against the gap of the spectrum's own bands, HSE06's lies 2.7999 − 1.5752 = 1.2247 eV higher. Moving all their empty levels up by that puts their least direct gap at 1.575 + 1.225 = 2.80 eV.

For an error bar both were run again on a 1×1×1 mesh. First r²SCAN, then HSE06:

```
 k-point     1 :       0.0000    0.0000    0.0000
  band No.  band energies     occupation
    233      -0.5391      2.00000
    234      -0.4939      2.00000
    235       1.1573      0.00000
    236       1.7606      0.00000
```

```
 k-point     1 :       0.0000    0.0000    0.0000
  band No.  band energies     occupation
    233      -1.4041      2.00000
    234      -1.3693      2.00000
    235       1.5905      0.00000
    236       2.1776      0.00000
```

Here the gaps are 1.1573 − (-0.4939) = 1.651 eV and 1.5905 − (-1.3693) = 2.960 eV, so the hybrid's change is +1.309 eV. HSE06's gaps on the two meshes differ by |2.7999 − 2.9598| = 0.1599 eV.

Heavy atoms' orbitals make up part of the band edges, so r²SCAN was also run with spinors and spin–orbit coupling, self-consistently on a 3×3×1 mesh with the band edges' own points added. These are the edges without the coupling, and then with it, where each level holds one electron.

```
 k-point     1 :       0.0000    0.0000    0.0000
  band No.  band energies     occupation
    233      -0.7785      2.00000
    234      -0.7344      2.00000
    235       0.8822      0.00000
    236       1.5532      0.00000
```

```
 k-point     1 :       0.0000    0.0000    0.0000
  band No.  band energies     occupation
    465      -0.5190      1.00000
    466      -0.5190      1.00000
    467      -0.4194      1.00000
    468      -0.4194      1.00000
    469       0.9052      0.00000
    470       0.9052      0.00000
    471       1.5774      0.00000
    472       1.5774      0.00000
```

The gap goes from 0.8822 − (-0.7344) = 1.617 eV to 0.9052 − (-0.4194) = 1.325 eV, a change of -0.292 eV. Added to HSE06's gap, that gives 2.51 eV. The spectrum below leaves the coupling out.

#### Which transitions are allowed

A transition's oscillator strength along an axis is f = ΔE |r|² / (ħ²/2m), with r the dipole between its two states, read from VASP's file WAVEDER. It is added up over degenerate levels, for one spin. ħ²/2m is 3.810 eV Å². Here and below, physical constants are CODATA's. V1 is the highest filled band and C1 the lowest empty one. Here a transition counts as allowed if f reaches 0.05 along some axis, as forbidden if it stays under 0.001, and as weak in between. These are the lowest at the points of the further run, among those from at most the 11 highest filled bands to at most the 7 lowest empty ones, with r²SCAN+rVV10's own energies.

At (-0.1, 0.125, 0):

| ΔE (eV) | From | To | r² along x, y, z (Å²) | f along x | f along y | f along z | Kind |
| --- | --- | --- | --- | --- | --- | --- | --- |
| 2.065 | V1 (Xe p 57% and F p 42%) | C1 (Hg s 44%, F p 30%, F s 11% and Hg d 11%) | 0.0005, 0.0006, 0.0003 | 0.0003 | 0.0003 | 0.0001 | forbidden |
| 2.164 | V2 (Xe p 57% and F p 42%) | C1 (Hg s 44%, F p 30%, F s 11% and Hg d 11%) | 0.0005, 0.0005, 0.0009 | 0.0003 | 0.0003 | 0.0005 | forbidden |
| 2.245 | V3 (Xe p 55% and F p 42%) | C1 (Hg s 44%, F p 30%, F s 11% and Hg d 11%) | 0.0009, 0.0027, 0.0083 | 0.0006 | 0.0016 | 0.0049 | weak |
| 2.257 | V4 (Xe p 51% and F p 44%) | C1 (Hg s 44%, F p 30%, F s 11% and Hg d 11%) | 0.0001, 0.0083, 0.0231 | 0.0001 | 0.0049 | 0.0137 | weak |
| 2.275 | V5 (F p 54% and Hg d 36%) | C1 (Hg s 44%, F p 30%, F s 11% and Hg d 11%) | 0.0328, 0.4061, 0.0214 | 0.0196 | 0.2425 | 0.0128 | allowed |
| 2.328 | V6 (Xe p 51% and F p 43%) | C1 (Hg s 44%, F p 30%, F s 11% and Hg d 11%) | 0.0027, 0.0431, 0.0136 | 0.0017 | 0.0263 | 0.0083 | weak |
| 2.343 | V7 (Xe p 53% and F p 43%) | C1 (Hg s 44%, F p 30%, F s 11% and Hg d 11%) | 0.0052, 0.0007, 0.0031 | 0.0032 | 0.0004 | 0.0019 | weak |
| 2.371 | V8 (F p 54% and Hg d 32%) | C1 (Hg s 44%, F p 30%, F s 11% and Hg d 11%) | 0.0066, 0.0113, 0.0703 | 0.0041 | 0.0071 | 0.0438 | weak |
| 2.400 | V9 (Xe p 48% and F p 45%) | C1 (Hg s 44%, F p 30%, F s 11% and Hg d 11%) | 0.0063, 0.0157, 0.0151 | 0.0040 | 0.0099 | 0.0095 | weak |
| 2.437 | V10 (Xe p 54% and F p 43%) | C1 (Hg s 44%, F p 30%, F s 11% and Hg d 11%) | 0.0001, 0.0003, 0.0014 | 0.0000 | 0.0002 | 0.0009 | forbidden |
| 2.466 | V11 (F p 47% and Xe p 42%) | C1 (Hg s 44%, F p 30%, F s 11% and Hg d 11%) | 0.0077, 0.0412, 0.0042 | 0.0050 | 0.0267 | 0.0027 | weak |
| 2.631 | V1 (Xe p 57% and F p 42%) | C2 (F p 36%, Hg s 27% and Xe p 16%) | 0.0011, 0.0013, 0.0001 | 0.0008 | 0.0009 | 0.0001 | forbidden |

At Γ:

| ΔE (eV) | From | To | r² along x, y, z (Å²) | f along x | f along y | f along z | Kind |
| --- | --- | --- | --- | --- | --- | --- | --- |
| 1.575 | V1 (Xe p 60% and F p 39%) | C1 (Hg s 42%, F p 27%, Hg d 17% and F s 12%) | 0.0036, 0.0000, 0.0007 | 0.0015 | 0.0000 | 0.0003 | weak |
| 1.619 | V2 (Xe p 59% and F p 41%) | C1 (Hg s 42%, F p 27%, Hg d 17% and F s 12%) | 0.0001, 0.0017, 0.0002 | 0.0000 | 0.0007 | 0.0001 | forbidden |
| 1.672 | V3 (Xe p 60% and F p 39%) | C1 (Hg s 42%, F p 27%, Hg d 17% and F s 12%) | 0.0031, 0.0000, 0.0009 | 0.0014 | 0.0000 | 0.0004 | weak |
| 1.718 | V4 (Xe p 59% and F p 41%) | C1 (Hg s 42%, F p 27%, Hg d 17% and F s 12%) | 0.0000, 0.0020, 0.0002 | 0.0000 | 0.0009 | 0.0001 | forbidden |
| 1.753 | V5 (Xe p 60% and F p 39%) | C1 (Hg s 42%, F p 27%, Hg d 17% and F s 12%) | 0.0009, 0.0000, 0.0002 | 0.0004 | 0.0000 | 0.0001 | forbidden |
| 1.803 | V6 (Xe p 59% and F p 41%) | C1 (Hg s 42%, F p 27%, Hg d 17% and F s 12%) | 0.0000, 0.0001, 0.0003 | 0.0000 | 0.0000 | 0.0001 | forbidden |
| 1.837 | V7 (Xe p 60% and F p 39%) | C1 (Hg s 42%, F p 27%, Hg d 17% and F s 12%) | 0.0051, 0.0000, 0.0032 | 0.0025 | 0.0000 | 0.0015 | weak |
| 1.887 | V8 (F p 48%, Hg d 25% and Xe p 22%) | C1 (Hg s 42%, F p 27%, Hg d 17% and F s 12%) | 0.0000, 0.0049, 0.0241 | 0.0000 | 0.0024 | 0.0119 | weak |
| 1.891 | V9 (F p 45%, Xe p 37% and Hg d 14%) | C1 (Hg s 42%, F p 27%, Hg d 17% and F s 12%) | 0.0000, 0.0068, 0.0089 | 0.0000 | 0.0034 | 0.0044 | weak |
| 1.939 | V10 (Xe p 57% and F p 40%) | C1 (Hg s 42%, F p 27%, Hg d 17% and F s 12%) | 0.0003, 0.0000, 0.0061 | 0.0001 | 0.0000 | 0.0031 | weak |
| 1.988 | V11 (Xe p 54% and F p 42%) | C1 (Hg s 42%, F p 27%, Hg d 17% and F s 12%) | 0.0001, 0.0053, 0.0001 | 0.0000 | 0.0028 | 0.0000 | weak |
| 2.252 | V1 (Xe p 60% and F p 39%) | C2 (F p 34%, Hg s 32% and Hg d 13%) | 0.0053, 0.0000, 0.0002 | 0.0031 | 0.0000 | 0.0001 | weak |

The lowest transition, at Γ, goes from Xe p 60% and F p 39% to Hg s 42%, F p 27%, Hg d 17% and F s 12%. It is weak, with f = 0.001 along x. The lowest allowed one at the points listed lies 0.700 eV higher, at (-0.1, 0.125, 0).

#### The spectrum

These are rows of VASP's imaginary part, every 0.1 eV and then every 0.5, on the 5×4×1 mesh, from just under the gap, before any shift.

```
  frequency dependent IMAGINARY DIELECTRIC FUNCTION (independent particle, no local field effects) density-density
     E(ev)      X         Y         Z
    1.300000    0.000000    0.000000    0.000000
    1.400000    0.000000    0.000000    0.000000
    1.500000    0.000000    0.000000    0.000000
    1.600000    0.000000    0.000000    0.000000
    1.700000    0.000000    0.000000    0.000000
    1.800000    0.000001    0.000001    0.000000
    1.900000    0.000056    0.000055    0.000040
    2.000000    0.000690    0.000919    0.000619
    2.100000    0.003613    0.026871    0.007238
    2.200000    0.027744    0.317574    0.058177
    2.300000    0.058750    0.586169    0.147503
    2.400000    0.044915    0.259566    0.161235
    2.500000    0.045496    0.145086    0.090266
    2.600000    0.039852    0.081657    0.047021
    2.700000    0.025600    0.043351    0.050896
    2.800000    0.044662    0.078239    0.135370
    2.900000    0.077496    0.158660    0.158047
    3.000000    0.091555    0.159266    0.125355
    3.100000    0.115229    0.134229    0.100209
    3.200000    0.205236    0.190506    0.153632
    3.300000    0.274421    0.223286    0.331184
    3.400000    0.339466    0.172219    0.454716
    3.500000    0.328079    0.210216    0.388535
    3.600000    0.287570    0.243055    0.389725
    3.700000    0.316085    0.321115    0.449831
    3.800000    0.310924    0.330875    0.459025
    3.900000    0.341867    0.303408    0.617157
    4.000000    0.386280    0.360954    0.979383
    4.100000    0.482476    0.489473    0.996825
    4.200000    0.828399    0.580435    0.914160
    4.300000    0.834415    0.659518    1.469383
    4.400000    0.651016    0.621813    1.593989
    4.500000    0.561887    0.538739    1.892072
    4.600000    0.555450    0.509983    1.658485
    4.700000    0.649856    0.478009    1.563131
    4.800000    0.561438    0.438380    1.535379
    4.900000    0.593839    0.545008    1.725783
    5.000000    0.901949    0.886031    1.844822
    5.100000    0.755496    0.751248    2.210042
    5.200000    0.724837    0.690787    3.796015
    5.300000    0.712516    0.653643    7.514994
    5.400000    0.790032    0.824472   10.219339
    5.500000    1.035730    1.161194    6.985166
    5.600000    1.129291    1.219283    8.665139
    5.700000    1.133474    1.140081   17.196183
    5.800000    0.954430    0.866516   25.048504
    5.900000    0.859145    0.647352   24.385468
    6.000000    0.846300    0.541232   19.803390
    6.100000    0.724806    0.479236   15.979429
    6.200000    0.611057    0.427763   13.222013
    6.300000    0.611608    0.377642   11.174652
    6.400000    0.656266    0.363783    9.816036
    6.500000    0.627986    0.375576    8.363910
    6.600000    0.552460    0.316052    6.732143
    6.700000    0.485978    0.282852    5.459505
    6.800000    0.489876    0.370050    4.425733
    6.900000    0.539576    0.368860    3.195360
    7.000000    0.638685    0.334370    2.179786
    7.100000    0.704155    0.371872    1.686009
    7.200000    0.754466    0.460896    1.535463
    7.300000    0.768847    0.535708    1.404957
    7.400000    0.738523    0.475893    1.348013
    7.500000    0.709286    0.438920    1.590082
    7.600000    0.655174    0.453371    1.790356
    7.700000    0.752602    0.500542    1.508512
    7.800000    0.957850    0.535443    1.257588
    7.900000    0.784747    0.439928    1.305378
    8.000000    0.620270    0.367255    1.288168
    8.100000    0.575213    0.367800    1.155935
    8.200000    0.578021    0.376140    0.914247
    8.300000    0.523495    0.389505    0.693999
    8.400000    0.622611    0.403522    0.521130
    8.500000    0.725244    0.447003    0.464977
    8.600000    0.771327    0.564062    0.445577
    8.700000    0.763342    0.596707    0.388561
    8.800000    0.684490    0.481403    0.342227
    8.900000    0.663443    0.384311    0.325250
    9.000000    0.667442    0.407091    0.347889
    9.100000    0.694960    0.550045    0.402893
    9.200000    0.792762    0.660611    0.464268
    9.300000    0.833734    0.746483    0.478539
    9.400000    0.822242    0.825840    0.519618
    9.500000    0.853318    1.207728    0.527716
    9.600000    1.551285    1.664567    0.489613
    9.700000    2.369122    1.535033    0.496493
    9.800000    2.171352    1.408488    0.490690
    9.900000    2.336215    1.547121    0.443296
   10.000000    2.877471    1.797811    0.436299
   10.100000    3.347730    2.016695    0.435638
   10.200000    3.832987    2.754635    0.506262
   10.300000    3.089900    4.750047    0.613730
   10.400000    1.898314    4.505698    0.527788
   10.500000    1.238344    2.401813    0.470251
   10.600000    1.120838    1.654675    0.487371
   10.700000    1.327964    1.403877    0.493988
   10.800000    1.740580    1.689045    0.536253
   10.900000    1.825306    1.872271    0.587258
   11.000000    1.538680    1.625379    0.552943
   11.100000    1.382757    1.431026    0.515329
   11.200000    1.233027    1.345326    0.537102
   11.300000    1.219688    1.549772    0.663532
   11.400000    1.640016    1.888219    0.870775
   11.500000    1.909458    1.977070    0.963344
   12.000000    3.249924    2.076616    3.451799
   12.500000    3.432872    4.061888    4.143078
   13.000000    5.828123    3.372689    3.233258
   13.500000    1.881911    2.037746    2.548621
   14.000000    2.644283    2.484031    5.598940
   14.500000    1.400028    1.448103    3.516677
   15.000000    1.607536    1.295357    1.358009
   15.500000    1.574042    1.807693    1.929607
   16.000000    1.587018    1.434006    1.014873
   16.500000    1.164992    1.222641    0.768598
   17.000000    1.192274    1.194096    0.594184
   17.500000    1.174367    1.367744    0.722309
   18.000000    1.410232    1.360332    1.239837
   18.500000    1.183740    1.285095    0.515432
   19.000000    0.783994    0.987634    0.587906
   19.500000    1.202346    1.215064    0.616001
   20.000000    1.490046    0.931897    0.620063
   20.500000    0.829278    1.018226    0.486540
   21.000000    0.976112    1.099962    0.460685
   21.500000    1.072920    0.765906    0.507233
   22.000000    0.765301    0.790626    0.504441
   22.500000    0.730586    0.653058    0.634646
   23.000000    0.604152    0.737132    0.644285
   23.500000    0.745233    0.638914    0.684708
```

Every transition under 30 eV was moved up by the 1.225 eV that brings the gap to HSE06's, with its dipole kept, and ε₁ was found again. That takes the mean static permittivity from 3.19 to 2.90, with principal values from 2.32 to 4.03.

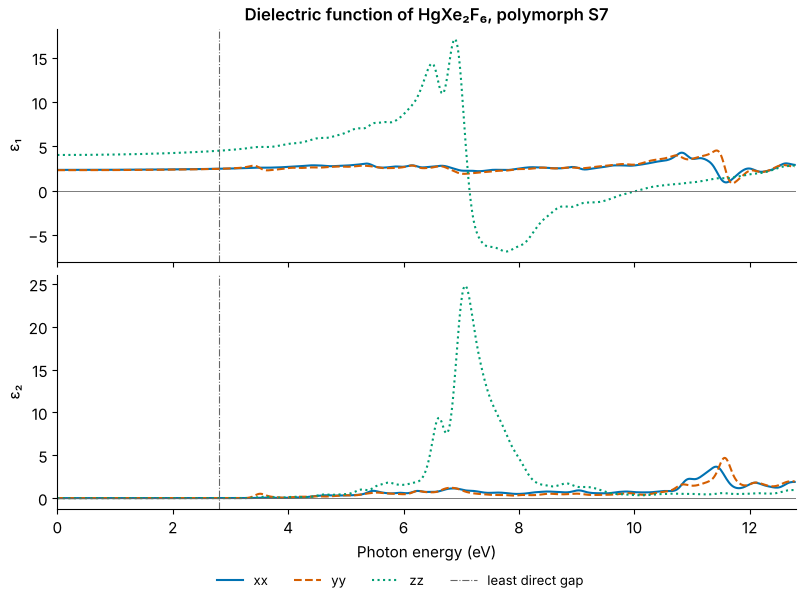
The real (top) and imaginary (bottom) diagonal parts of the dielectric tensor from independent transitions in r²SCAN+rVV10, moved up by 1.22 eV to HSE06's gap, smoothed by 0.05 eV.

The table gives the tensor that results, in the axes above, each value as a mean over 0.02 eV. The complex index is n + ik = √ε, the absorption coefficient is α = 4πk/λ, and the reflectance face on is |(√ε − 1)/(√ε + 1)|². In the table n, k and α are those of the mean of the tensor's diagonal, and R is the mean over its three principal polarisations.

| Energy (eV) | ε₁ xx | ε₁ yy | ε₁ zz | ε₁ xy | ε₁ xz | ε₁ yz | ε₂ xx | ε₂ yy | ε₂ zz | ε₂ xy | ε₂ xz | ε₂ yz | n | k | α (1/µm) | R (%) |
| --- | --- | --- | --- | --- | --- | --- | --- | --- | --- | --- | --- | --- | --- | --- | --- | --- |
| 0.0 | 2.35 | 2.32 | 4.03 | 0.00 | -0.01 | -0.01 | 0.00 | 0.00 | 0.00 | 0.00 | 0.00 | 0.00 | 1.703 | 0.000 | 0.00 | 6.6 |
| 0.5 | 2.36 | 2.32 | 4.04 | 0.00 | -0.01 | -0.01 | 0.00 | 0.00 | 0.00 | 0.00 | 0.00 | 0.00 | 1.705 | 0.000 | 0.00 | 6.7 |
| 1.0 | 2.37 | 2.33 | 4.08 | 0.00 | -0.01 | -0.01 | 0.00 | 0.00 | 0.00 | 0.00 | 0.00 | 0.00 | 1.711 | 0.000 | 0.00 | 6.8 |
| 1.5 | 2.38 | 2.35 | 4.15 | 0.00 | -0.01 | -0.01 | 0.00 | 0.00 | 0.00 | 0.00 | 0.00 | 0.00 | 1.721 | 0.000 | 0.00 | 6.9 |
| 1.8 | 2.40 | 2.37 | 4.20 | 0.00 | -0.01 | -0.01 | 0.00 | 0.00 | 0.00 | 0.00 | 0.00 | 0.00 | 1.729 | 0.000 | 0.00 | 7.0 |
| 1.9 | 2.40 | 2.37 | 4.22 | 0.00 | -0.01 | -0.01 | 0.00 | 0.00 | 0.00 | 0.00 | 0.00 | 0.00 | 1.732 | 0.000 | 0.00 | 7.0 |
| 2.0 | 2.41 | 2.38 | 4.25 | 0.00 | -0.01 | -0.01 | 0.00 | 0.00 | 0.00 | 0.00 | 0.00 | 0.00 | 1.736 | 0.000 | 0.00 | 7.1 |
| 2.1 | 2.42 | 2.39 | 4.27 | 0.00 | -0.01 | -0.01 | 0.00 | 0.00 | 0.00 | 0.00 | 0.00 | 0.00 | 1.739 | 0.000 | 0.00 | 7.1 |
| 2.2 | 2.42 | 2.40 | 4.30 | 0.00 | -0.01 | -0.01 | 0.00 | 0.00 | 0.00 | 0.00 | 0.00 | 0.00 | 1.743 | 0.000 | 0.00 | 7.2 |
| 2.3 | 2.43 | 2.41 | 4.33 | 0.00 | -0.01 | -0.01 | 0.00 | 0.00 | 0.00 | 0.00 | 0.00 | 0.00 | 1.748 | 0.000 | 0.00 | 7.2 |
| 2.4 | 2.44 | 2.42 | 4.36 | 0.00 | -0.01 | -0.01 | 0.00 | 0.00 | 0.00 | 0.00 | 0.00 | 0.00 | 1.752 | 0.000 | 0.00 | 7.3 |
| 2.5 | 2.45 | 2.43 | 4.39 | 0.00 | -0.01 | -0.01 | 0.00 | 0.00 | 0.00 | 0.00 | 0.00 | 0.00 | 1.757 | 0.000 | 0.00 | 7.4 |
| 2.6 | 2.46 | 2.44 | 4.43 | 0.00 | -0.01 | -0.01 | 0.00 | 0.00 | 0.00 | 0.00 | 0.00 | 0.00 | 1.763 | 0.000 | 0.00 | 7.4 |
| 2.7 | 2.47 | 2.45 | 4.47 | 0.00 | -0.01 | -0.01 | 0.00 | 0.00 | 0.00 | 0.00 | 0.00 | 0.00 | 1.769 | 0.000 | 0.00 | 7.5 |
| 2.8 | 2.48 | 2.47 | 4.51 | 0.00 | -0.01 | -0.01 | 0.00 | 0.00 | 0.00 | 0.00 | 0.00 | 0.00 | 1.775 | 0.000 | 0.00 | 7.6 |
| 2.9 | 2.49 | 2.49 | 4.55 | 0.00 | -0.01 | -0.01 | 0.00 | 0.00 | 0.00 | 0.00 | 0.00 | 0.00 | 1.782 | 0.000 | 0.00 | 7.7 |
| 3.0 | 2.50 | 2.51 | 4.60 | 0.00 | -0.01 | -0.01 | 0.00 | 0.00 | 0.00 | 0.00 | 0.00 | 0.00 | 1.791 | 0.000 | 0.00 | 7.8 |
| 3.1 | 2.52 | 2.55 | 4.65 | -0.01 | -0.01 | -0.01 | 0.00 | 0.00 | 0.00 | 0.00 | 0.00 | 0.00 | 1.800 | 0.000 | 0.00 | 8.0 |
| 3.2 | 2.54 | 2.60 | 4.72 | -0.01 | -0.01 | 0.00 | 0.00 | 0.00 | 0.00 | 0.00 | 0.00 | 0.00 | 1.812 | 0.000 | 0.00 | 8.1 |
| 3.3 | 2.56 | 2.69 | 4.79 | -0.01 | -0.01 | 0.00 | 0.00 | 0.01 | 0.00 | 0.00 | 0.00 | 0.00 | 1.830 | 0.001 | 0.05 | 8.4 |
| 3.4 | 2.60 | 2.88 | 4.89 | -0.01 | 0.00 | 0.01 | 0.02 | 0.19 | 0.04 | 0.00 | 0.00 | 0.01 | 1.859 | 0.022 | 0.77 | 8.8 |
| 3.5 | 2.60 | 2.63 | 4.95 | 0.00 | 0.01 | 0.00 | 0.06 | 0.59 | 0.12 | 0.00 | 0.00 | 0.03 | 1.843 | 0.070 | 2.49 | 8.7 |
| 3.6 | 2.59 | 2.26 | 4.92 | -0.01 | 0.00 | -0.02 | 0.05 | 0.35 | 0.17 | 0.01 | 0.03 | 0.03 | 1.805 | 0.053 | 1.92 | 8.0 |
| 3.7 | 2.61 | 2.33 | 4.93 | -0.02 | -0.01 | -0.03 | 0.04 | 0.16 | 0.11 | 0.00 | 0.03 | 0.02 | 1.814 | 0.029 | 1.07 | 8.1 |
| 3.8 | 2.62 | 2.39 | 5.02 | -0.01 | -0.03 | -0.04 | 0.04 | 0.10 | 0.06 | -0.01 | 0.03 | 0.00 | 1.828 | 0.018 | 0.69 | 8.3 |
| 3.9 | 2.65 | 2.46 | 5.16 | 0.00 | -0.04 | -0.03 | 0.03 | 0.05 | 0.04 | -0.01 | 0.00 | 0.00 | 1.850 | 0.010 | 0.41 | 8.6 |
| 4.0 | 2.70 | 2.56 | 5.29 | 0.00 | -0.02 | -0.02 | 0.04 | 0.06 | 0.11 | 0.00 | -0.02 | 0.00 | 1.876 | 0.019 | 0.76 | 8.9 |
| 4.1 | 2.74 | 2.60 | 5.32 | 0.00 | 0.00 | -0.02 | 0.07 | 0.14 | 0.16 | 0.00 | 0.00 | 0.00 | 1.886 | 0.033 | 1.37 | 9.1 |
| 4.2 | 2.76 | 2.56 | 5.40 | -0.01 | -0.02 | -0.02 | 0.09 | 0.17 | 0.14 | 0.00 | 0.02 | 0.00 | 1.890 | 0.035 | 1.50 | 9.1 |
| 4.3 | 2.81 | 2.59 | 5.54 | -0.01 | -0.02 | -0.02 | 0.10 | 0.13 | 0.10 | -0.01 | 0.01 | -0.01 | 1.910 | 0.030 | 1.29 | 9.4 |
| 4.4 | 2.87 | 2.64 | 5.74 | 0.00 | -0.01 | -0.01 | 0.18 | 0.18 | 0.13 | -0.01 | 0.01 | -0.01 | 1.937 | 0.042 | 1.88 | 9.8 |
| 4.5 | 2.85 | 2.62 | 5.93 | 0.00 | -0.01 | 0.00 | 0.27 | 0.22 | 0.28 | 0.01 | 0.00 | 0.00 | 1.951 | 0.066 | 2.99 | 9.9 |
| 4.6 | 2.84 | 2.61 | 5.95 | -0.01 | 0.00 | 0.01 | 0.32 | 0.18 | 0.44 | 0.01 | 0.01 | 0.00 | 1.951 | 0.080 | 3.74 | 9.9 |
| 4.7 | 2.76 | 2.69 | 5.96 | -0.02 | 0.01 | 0.00 | 0.34 | 0.20 | 0.41 | -0.01 | 0.04 | 0.02 | 1.952 | 0.081 | 3.84 | 10.0 |
| 4.8 | 2.77 | 2.71 | 6.15 | 0.00 | -0.03 | -0.01 | 0.29 | 0.24 | 0.38 | -0.01 | 0.08 | 0.03 | 1.971 | 0.076 | 3.71 | 10.2 |
| 4.9 | 2.81 | 2.74 | 6.32 | -0.01 | -0.09 | -0.02 | 0.31 | 0.30 | 0.45 | 0.02 | 0.07 | 0.04 | 1.991 | 0.088 | 4.39 | 10.5 |
| 5.0 | 2.82 | 2.70 | 6.53 | -0.03 | -0.11 | -0.04 | 0.31 | 0.34 | 0.45 | 0.00 | 0.01 | 0.03 | 2.006 | 0.092 | 4.65 | 10.6 |
| 5.1 | 2.88 | 2.71 | 6.83 | -0.02 | -0.10 | -0.04 | 0.33 | 0.31 | 0.57 | -0.01 | -0.02 | 0.02 | 2.038 | 0.098 | 5.09 | 11.0 |
| 5.2 | 2.93 | 2.80 | 7.08 | -0.01 | -0.10 | -0.04 | 0.38 | 0.34 | 0.88 | -0.02 | -0.07 | 0.02 | 2.071 | 0.128 | 6.76 | 11.5 |
| 5.3 | 3.03 | 2.83 | 6.95 | 0.01 | 0.00 | -0.05 | 0.44 | 0.46 | 1.06 | -0.01 | -0.09 | 0.01 | 2.073 | 0.158 | 8.47 | 11.7 |
| 5.4 | 3.09 | 2.79 | 7.30 | -0.01 | 0.00 | -0.03 | 0.74 | 0.56 | 0.86 | 0.00 | -0.02 | 0.01 | 2.102 | 0.171 | 9.38 | 12.1 |
| 5.5 | 2.71 | 2.71 | 7.70 | 0.00 | 0.00 | -0.05 | 0.89 | 0.65 | 1.34 | 0.00 | -0.02 | 0.02 | 2.104 | 0.228 | 12.73 | 12.1 |
| 5.6 | 2.59 | 2.57 | 7.64 | -0.02 | 0.00 | -0.05 | 0.67 | 0.64 | 1.57 | 0.00 | 0.03 | 0.01 | 2.078 | 0.231 | 13.08 | 11.6 |
| 5.7 | 2.61 | 2.54 | 7.79 | -0.03 | -0.09 | -0.05 | 0.58 | 0.55 | 1.81 | -0.01 | 0.05 | 0.00 | 2.091 | 0.235 | 13.57 | 11.7 |
| 5.8 | 2.71 | 2.56 | 7.64 | -0.03 | -0.16 | -0.05 | 0.53 | 0.52 | 1.77 | -0.02 | -0.06 | 0.00 | 2.086 | 0.225 | 13.23 | 11.6 |
| 5.9 | 2.75 | 2.58 | 8.05 | -0.03 | -0.04 | -0.05 | 0.63 | 0.48 | 1.56 | -0.04 | -0.20 | 0.01 | 2.122 | 0.210 | 12.55 | 12.0 |
| 6.0 | 2.67 | 2.64 | 8.57 | 0.01 | 0.13 | -0.06 | 0.60 | 0.45 | 1.52 | -0.05 | -0.09 | 0.00 | 2.160 | 0.198 | 12.06 | 12.3 |
| 6.1 | 2.84 | 2.83 | 9.29 | 0.02 | 0.09 | -0.04 | 0.55 | 0.49 | 1.67 | -0.01 | 0.08 | 0.00 | 2.242 | 0.201 | 12.45 | 13.3 |
| 6.2 | 2.86 | 2.83 | 10.01 | -0.01 | -0.04 | -0.06 | 0.85 | 0.83 | 1.84 | 0.00 | 0.10 | 0.02 | 2.302 | 0.255 | 16.03 | 14.2 |
| 6.3 | 2.59 | 2.52 | 11.36 | -0.01 | -0.11 | -0.09 | 0.81 | 0.81 | 2.02 | -0.03 | 0.04 | 0.01 | 2.357 | 0.257 | 16.41 | 14.2 |
| 6.4 | 2.68 | 2.57 | 13.30 | 0.01 | -0.13 | -0.10 | 0.71 | 0.69 | 3.25 | -0.03 | -0.05 | -0.02 | 2.505 | 0.309 | 20.05 | 15.4 |
| 6.5 | 2.69 | 2.60 | 14.85 | 0.02 | -0.05 | -0.06 | 0.73 | 0.67 | 6.42 | -0.03 | -0.11 | -0.02 | 2.637 | 0.494 | 32.55 | 16.7 |
| 6.6 | 2.79 | 2.78 | 12.32 | 0.03 | 0.00 | -0.10 | 0.75 | 0.75 | 10.22 | -0.01 | -0.07 | 0.01 | 2.559 | 0.763 | 51.07 | 17.6 |
| 6.7 | 2.83 | 2.73 | 10.21 | 0.01 | -0.01 | -0.13 | 0.97 | 1.09 | 7.72 | 0.01 | -0.04 | -0.05 | 2.392 | 0.681 | 46.27 | 16.6 |
| 6.8 | 2.64 | 2.41 | 14.87 | 0.00 | 0.01 | -0.13 | 1.13 | 1.23 | 7.57 | -0.01 | -0.03 | -0.06 | 2.651 | 0.624 | 42.98 | 17.7 |
| 6.9 | 2.44 | 2.13 | 18.15 | 0.00 | -0.03 | -0.14 | 1.14 | 1.17 | 14.72 | 0.00 | 0.00 | -0.13 | 2.919 | 0.973 | 68.02 | 19.7 |
| 7.0 | 2.24 | 1.90 | 12.93 | -0.01 | -0.04 | -0.06 | 1.01 | 0.94 | 23.96 | -0.01 | -0.04 | -0.16 | 2.832 | 1.526 | 108.23 | 20.9 |
| 7.1 | 2.27 | 1.92 | 2.71 | 0.00 | -0.03 | -0.03 | 0.86 | 0.69 | 25.16 | -0.02 | -0.04 | -0.14 | 2.397 | 1.857 | 133.61 | 21.7 |
| 7.2 | 2.25 | 1.99 | -3.30 | 0.01 | -0.02 | 0.00 | 0.86 | 0.56 | 20.86 | 0.00 | -0.06 | -0.14 | 1.968 | 1.887 | 137.71 | 22.2 |
| 7.3 | 2.19 | 2.06 | -5.29 | 0.00 | 0.01 | 0.02 | 0.75 | 0.49 | 16.70 | 0.01 | -0.05 | -0.11 | 1.680 | 1.781 | 131.74 | 22.2 |
| 7.4 | 2.23 | 2.10 | -6.18 | -0.01 | 0.01 | 0.03 | 0.63 | 0.44 | 13.85 | -0.01 | -0.02 | -0.09 | 1.483 | 1.678 | 125.84 | 22.4 |
| 7.5 | 2.34 | 2.16 | -6.29 | -0.01 | -0.02 | 0.02 | 0.60 | 0.39 | 11.58 | -0.01 | -0.02 | -0.07 | 1.348 | 1.554 | 118.14 | 22.5 |
| 7.6 | 2.37 | 2.23 | -6.39 | -0.01 | 0.01 | 0.02 | 0.65 | 0.36 | 10.11 | -0.02 | -0.02 | -0.07 | 1.257 | 1.476 | 113.66 | 22.9 |
| 7.7 | 2.34 | 2.27 | -6.73 | 0.00 | -0.04 | 0.04 | 0.64 | 0.38 | 8.78 | -0.03 | 0.00 | -0.05 | 1.148 | 1.423 | 111.02 | 23.5 |
| 7.8 | 2.33 | 2.27 | -6.90 | 0.02 | -0.04 | 0.01 | 0.57 | 0.34 | 7.14 | -0.02 | -0.03 | -0.02 | 1.007 | 1.334 | 105.43 | 24.2 |
| 7.9 | 2.39 | 2.37 | -6.53 | 0.02 | -0.04 | -0.02 | 0.50 | 0.28 | 5.72 | -0.02 | -0.01 | -0.05 | 0.910 | 1.190 | 95.30 | 24.8 |
| 8.0 | 2.50 | 2.46 | -6.24 | 0.02 | -0.08 | 0.01 | 0.48 | 0.35 | 4.70 | -0.01 | -0.02 | -0.07 | 0.857 | 1.076 | 87.25 | 25.7 |
| 8.1 | 2.59 | 2.43 | -5.95 | 0.01 | -0.07 | 0.02 | 0.52 | 0.38 | 3.50 | 0.00 | -0.06 | -0.04 | 0.771 | 0.951 | 78.11 | 27.1 |
| 8.2 | 2.66 | 2.48 | -5.14 | 0.00 | -0.07 | 0.00 | 0.61 | 0.34 | 2.36 | -0.02 | -0.07 | -0.02 | 0.741 | 0.742 | 61.68 | 28.4 |
| 8.3 | 2.63 | 2.56 | -4.19 | 0.01 | -0.08 | -0.03 | 0.70 | 0.36 | 1.78 | -0.02 | -0.09 | -0.03 | 0.817 | 0.579 | 48.71 | 28.5 |
| 8.4 | 2.63 | 2.62 | -3.37 | 0.02 | -0.08 | -0.05 | 0.73 | 0.43 | 1.55 | -0.02 | -0.15 | -0.06 | 0.929 | 0.487 | 41.50 | 27.5 |
| 8.5 | 2.56 | 2.57 | -2.86 | 0.03 | 0.02 | -0.03 | 0.78 | 0.53 | 1.46 | 0.00 | -0.18 | -0.08 | 0.989 | 0.468 | 40.29 | 26.3 |
| 8.6 | 2.54 | 2.50 | -2.28 | 0.02 | 0.04 | -0.03 | 0.74 | 0.49 | 1.32 | 0.01 | -0.11 | -0.08 | 1.043 | 0.408 | 35.57 | 24.7 |
| 8.7 | 2.52 | 2.53 | -1.81 | 0.01 | 0.02 | -0.03 | 0.72 | 0.44 | 1.52 | 0.01 | -0.10 | -0.09 | 1.114 | 0.402 | 35.46 | 21.3 |
| 8.8 | 2.57 | 2.59 | -1.73 | 0.01 | 0.01 | -0.03 | 0.66 | 0.44 | 1.75 | 0.00 | -0.12 | -0.12 | 1.147 | 0.415 | 36.98 | 20.0 |
| 8.9 | 2.69 | 2.62 | -1.88 | 0.01 | 0.03 | 0.02 | 0.71 | 0.49 | 1.62 | 0.00 | -0.15 | -0.15 | 1.146 | 0.409 | 36.94 | 21.5 |
| 9.0 | 2.65 | 2.59 | -1.65 | 0.01 | 0.09 | 0.03 | 0.92 | 0.53 | 1.29 | 0.00 | -0.18 | -0.11 | 1.163 | 0.394 | 35.94 | 22.0 |
| 9.1 | 2.38 | 2.53 | -1.36 | 0.01 | 0.17 | 0.01 | 0.87 | 0.47 | 1.29 | 0.00 | -0.11 | -0.15 | 1.151 | 0.380 | 35.07 | 19.8 |
| 9.2 | 2.42 | 2.59 | -1.32 | 0.00 | 0.15 | 0.08 | 0.64 | 0.38 | 1.31 | 0.00 | -0.02 | -0.20 | 1.158 | 0.334 | 31.15 | 19.2 |
| 9.3 | 2.53 | 2.68 | -1.31 | 0.01 | 0.11 | 0.17 | 0.58 | 0.36 | 1.19 | -0.01 | -0.02 | -0.15 | 1.180 | 0.302 | 28.44 | 20.1 |
| 9.4 | 2.62 | 2.75 | -1.27 | 0.02 | 0.12 | 0.20 | 0.57 | 0.38 | 0.97 | 0.00 | 0.02 | -0.07 | 1.199 | 0.267 | 25.44 | 21.7 |
| 9.5 | 2.69 | 2.81 | -1.11 | 0.01 | 0.05 | 0.17 | 0.54 | 0.38 | 0.74 | 0.00 | 0.05 | 0.01 | 1.232 | 0.226 | 21.76 | 22.8 |
| 9.6 | 2.85 | 2.88 | -0.89 | 0.01 | 0.02 | 0.10 | 0.59 | 0.40 | 0.56 | 0.00 | 0.00 | 0.03 | 1.286 | 0.201 | 19.60 | 23.6 |
| 9.7 | 2.86 | 2.96 | -0.62 | 0.01 | 0.04 | 0.09 | 0.71 | 0.43 | 0.47 | 0.01 | -0.02 | 0.01 | 1.332 | 0.203 | 19.92 | 22.2 |
| 9.8 | 2.87 | 3.03 | -0.42 | 0.01 | 0.05 | 0.08 | 0.75 | 0.53 | 0.45 | 0.00 | 0.00 | 0.03 | 1.367 | 0.211 | 20.99 | 19.9 |
| 9.9 | 2.81 | 2.96 | -0.27 | 0.01 | 0.03 | 0.04 | 0.78 | 0.60 | 0.41 | 0.02 | -0.01 | 0.02 | 1.371 | 0.218 | 21.83 | 17.8 |
| 10.0 | 2.84 | 2.92 | -0.09 | -0.01 | 0.04 | 0.05 | 0.69 | 0.51 | 0.35 | 0.02 | -0.01 | -0.01 | 1.387 | 0.187 | 18.93 | 14.9 |
| 10.1 | 2.93 | 3.04 | 0.09 | -0.01 | 0.03 | 0.07 | 0.67 | 0.40 | 0.33 | 0.00 | -0.01 | -0.01 | 1.431 | 0.163 | 16.66 | 11.1 |
| 10.2 | 3.03 | 3.24 | 0.27 | 0.00 | 0.02 | 0.07 | 0.67 | 0.39 | 0.34 | -0.01 | -0.01 | 0.00 | 1.486 | 0.157 | 16.20 | 8.5 |
| 10.3 | 3.16 | 3.43 | 0.43 | 0.01 | 0.00 | 0.06 | 0.68 | 0.51 | 0.39 | -0.01 | -0.03 | 0.00 | 1.540 | 0.170 | 17.78 | 7.6 |
| 10.4 | 3.29 | 3.51 | 0.53 | 0.02 | 0.03 | 0.06 | 0.77 | 0.64 | 0.45 | 0.00 | -0.07 | 0.00 | 1.576 | 0.197 | 20.73 | 7.6 |
| 10.5 | 3.36 | 3.61 | 0.61 | 0.01 | 0.08 | 0.08 | 0.83 | 0.72 | 0.48 | 0.01 | -0.04 | 0.00 | 1.603 | 0.211 | 22.47 | 7.6 |
| 10.6 | 3.49 | 3.75 | 0.69 | 0.01 | 0.05 | 0.07 | 0.83 | 0.80 | 0.51 | 0.01 | 0.00 | 0.04 | 1.640 | 0.218 | 23.37 | 7.8 |
| 10.7 | 3.82 | 4.03 | 0.73 | 0.00 | 0.03 | 0.04 | 0.82 | 1.08 | 0.53 | 0.01 | -0.02 | 0.03 | 1.708 | 0.238 | 25.82 | 8.6 |
| 10.8 | 4.38 | 3.87 | 0.79 | 0.00 | 0.03 | 0.04 | 1.33 | 1.61 | 0.50 | 0.01 | -0.05 | 0.01 | 1.766 | 0.324 | 35.44 | 9.5 |
| 10.9 | 4.09 | 3.50 | 0.88 | 0.00 | 0.07 | 0.05 | 2.26 | 1.58 | 0.49 | 0.00 | -0.06 | 0.01 | 1.731 | 0.417 | 46.11 | 9.5 |
| 11.0 | 3.52 | 3.57 | 0.94 | 0.00 | 0.08 | 0.06 | 2.22 | 1.42 | 0.50 | 0.00 | -0.03 | 0.02 | 1.686 | 0.409 | 45.59 | 8.9 |
| 11.1 | 3.68 | 3.79 | 1.01 | 0.01 | 0.09 | 0.05 | 2.23 | 1.50 | 0.45 | 0.00 | -0.02 | 0.03 | 1.729 | 0.404 | 45.44 | 9.2 |
| 11.2 | 3.65 | 3.94 | 1.12 | 0.00 | 0.09 | 0.04 | 2.74 | 1.72 | 0.44 | 0.01 | 0.00 | 0.03 | 1.766 | 0.463 | 52.51 | 10.0 |
| 11.3 | 3.32 | 4.11 | 1.24 | 0.01 | 0.07 | 0.04 | 3.21 | 1.95 | 0.43 | 0.00 | 0.01 | 0.02 | 1.778 | 0.524 | 60.00 | 10.8 |
| 11.4 | 2.56 | 4.57 | 1.38 | 0.00 | 0.08 | 0.05 | 3.78 | 2.48 | 0.47 | 0.01 | 0.00 | 0.04 | 1.797 | 0.625 | 72.22 | 12.5 |
| 11.5 | 1.22 | 4.40 | 1.42 | -0.01 | 0.08 | 0.02 | 3.39 | 4.27 | 0.60 | -0.01 | 0.01 | 0.05 | 1.727 | 0.797 | 92.90 | 14.4 |
| 11.6 | 0.84 | 1.69 | 1.38 | 0.01 | 0.09 | 0.00 | 2.17 | 4.92 | 0.56 | 0.00 | 0.01 | 0.03 | 1.443 | 0.884 | 103.90 | 13.6 |
| 11.7 | 1.32 | 0.63 | 1.49 | 0.00 | 0.09 | 0.03 | 1.34 | 2.76 | 0.48 | 0.02 | 0.04 | 0.00 | 1.235 | 0.618 | 73.34 | 9.0 |
| 11.8 | 1.91 | 1.26 | 1.62 | -0.01 | 0.07 | 0.03 | 1.12 | 1.78 | 0.48 | -0.01 | 0.04 | 0.03 | 1.332 | 0.423 | 50.58 | 5.8 |
| 11.9 | 2.40 | 1.85 | 1.73 | 0.02 | 0.07 | 0.02 | 1.25 | 1.42 | 0.49 | 0.00 | 0.04 | 0.02 | 1.456 | 0.361 | 43.58 | 5.7 |
| 12.0 | 2.56 | 2.33 | 1.85 | 0.01 | 0.07 | 0.02 | 1.64 | 1.60 | 0.52 | 0.02 | 0.05 | 0.01 | 1.553 | 0.404 | 49.12 | 7.1 |
| 12.1 | 2.27 | 2.25 | 1.94 | -0.02 | 0.06 | 0.02 | 1.86 | 1.88 | 0.58 | 0.01 | 0.06 | 0.01 | 1.540 | 0.467 | 57.33 | 7.8 |
| 12.2 | 2.10 | 2.08 | 2.00 | 0.00 | 0.04 | 0.04 | 1.60 | 1.69 | 0.57 | -0.02 | 0.07 | 0.01 | 1.497 | 0.430 | 53.16 | 7.0 |
| 12.3 | 2.21 | 2.21 | 2.14 | 0.02 | 0.03 | 0.03 | 1.41 | 1.47 | 0.52 | 0.00 | 0.05 | 0.02 | 1.525 | 0.372 | 46.41 | 6.6 |
| 12.4 | 2.39 | 2.48 | 2.35 | 0.02 | 0.04 | 0.04 | 1.26 | 1.34 | 0.52 | 0.00 | 0.05 | 0.02 | 1.586 | 0.328 | 41.21 | 6.8 |
| 12.5 | 2.75 | 2.82 | 2.59 | 0.02 | 0.04 | 0.05 | 1.19 | 1.48 | 0.62 | 0.03 | 0.05 | 0.04 | 1.682 | 0.326 | 41.34 | 7.9 |
| 12.6 | 3.13 | 2.94 | 2.76 | -0.02 | 0.03 | 0.03 | 1.51 | 1.81 | 0.82 | 0.04 | 0.07 | 0.07 | 1.760 | 0.393 | 50.13 | 9.5 |
| 12.7 | 3.02 | 2.76 | 2.79 | -0.04 | 0.02 | -0.01 | 1.89 | 1.99 | 0.96 | 0.00 | 0.06 | 0.06 | 1.752 | 0.461 | 59.40 | 10.1 |
| 13.0 | 3.67 | 3.06 | 3.75 | 0.02 | 0.00 | 0.02 | 2.17 | 2.16 | 1.09 | 0.00 | 0.09 | 0.04 | 1.927 | 0.469 | 61.83 | 12.5 |
| 13.5 | 3.19 | 3.79 | 2.78 | 0.00 | -0.08 | -0.04 | 2.58 | 3.19 | 3.52 | -0.01 | 0.06 | 0.04 | 1.968 | 0.787 | 107.72 | 16.6 |
| 14.0 | 2.17 | 1.47 | 1.55 | 0.00 | -0.02 | 0.02 | 4.43 | 3.50 | 4.15 | 0.01 | 0.02 | -0.02 | 1.749 | 1.151 | 163.33 | 21.2 |
| 14.5 | -0.43 | -0.57 | 1.27 | 0.01 | -0.03 | -0.01 | 2.05 | 4.33 | 4.12 | 0.00 | 0.08 | -0.03 | 1.340 | 1.306 | 191.98 | 26.9 |
| 15.0 | 0.87 | 0.88 | 1.85 | -0.04 | -0.02 | 0.01 | 3.07 | 3.87 | 2.41 | -0.04 | -0.02 | 0.04 | 1.507 | 1.035 | 157.31 | 18.3 |
| 15.5 | -0.19 | -0.42 | -2.40 | -0.01 | -0.01 | 0.03 | 1.81 | 1.84 | 5.86 | 0.00 | -0.01 | 0.02 | 1.077 | 1.471 | 231.08 | 30.7 |
| 16.0 | 0.63 | 0.36 | -1.73 | -0.01 | -0.02 | -0.03 | 1.67 | 1.45 | 1.48 | 0.02 | 0.00 | 0.01 | 0.807 | 0.948 | 153.77 | 25.4 |
| 16.5 | 0.71 | 0.93 | -0.33 | -0.01 | 0.01 | 0.00 | 1.62 | 1.15 | 1.15 | 0.04 | -0.02 | -0.02 | 0.953 | 0.687 | 114.83 | 14.0 |
| 17.0 | 0.56 | 0.27 | -0.81 | 0.00 | 0.00 | -0.01 | 1.22 | 1.56 | 1.05 | 0.00 | 0.00 | 0.00 | 0.801 | 0.796 | 137.23 | 21.0 |
| 17.5 | 0.24 | 0.47 | -0.49 | -0.01 | 0.01 | 0.01 | 1.30 | 1.26 | 1.13 | 0.00 | 0.00 | -0.02 | 0.807 | 0.761 | 135.00 | 17.8 |
| 18.0 | 0.48 | 0.57 | -0.27 | 0.00 | -0.01 | -0.01 | 0.94 | 1.05 | 0.71 | -0.01 | 0.00 | 0.00 | 0.774 | 0.581 | 106.08 | 14.6 |
| 18.5 | 0.59 | 0.81 | 0.07 | 0.01 | 0.01 | 0.00 | 1.06 | 1.09 | 0.60 | -0.01 | 0.00 | 0.00 | 0.875 | 0.524 | 98.30 | 10.0 |
| 19.0 | 0.60 | 0.45 | 0.28 | 0.01 | 0.00 | 0.01 | 1.15 | 1.25 | 1.17 | 0.00 | 0.01 | 0.00 | 0.924 | 0.643 | 123.90 | 10.4 |
| 19.5 | 0.45 | 0.37 | -0.37 | 0.00 | 0.01 | 0.00 | 1.02 | 1.19 | 0.82 | 0.00 | 0.00 | 0.00 | 0.765 | 0.660 | 130.39 | 16.6 |
| 20.0 | 0.56 | 0.62 | 0.04 | 0.00 | 0.01 | 0.02 | 1.07 | 1.30 | 0.51 | 0.00 | 0.01 | 0.00 | 0.851 | 0.563 | 114.07 | 11.7 |
| 20.5 | 0.76 | 0.50 | 0.13 | 0.00 | 0.00 | 0.01 | 0.95 | 0.95 | 0.65 | 0.01 | 0.00 | 0.00 | 0.846 | 0.502 | 104.38 | 9.0 |
| 21.0 | 0.60 | 0.01 | 0.15 | 0.00 | -0.01 | 0.00 | 1.53 | 1.41 | 0.63 | 0.00 | 0.00 | 0.00 | 0.857 | 0.694 | 147.64 | 14.0 |
| 21.5 | 0.06 | 0.42 | 0.22 | 0.00 | 0.01 | 0.00 | 0.77 | 0.98 | 0.55 | 0.00 | 0.01 | 0.01 | 0.719 | 0.534 | 116.30 | 12.0 |
| 22.0 | 0.47 | 0.26 | 0.25 | 0.00 | 0.00 | 0.00 | 0.87 | 1.15 | 0.49 | 0.00 | 0.00 | 0.00 | 0.782 | 0.535 | 119.38 | 10.1 |
| 22.5 | 0.38 | 0.06 | 0.34 | 0.00 | 0.00 | 0.00 | 0.88 | 0.90 | 0.45 | 0.00 | 0.00 | 0.01 | 0.723 | 0.514 | 117.14 | 10.7 |
| 23.0 | 0.10 | 0.16 | 0.39 | 0.00 | 0.01 | -0.01 | 0.82 | 0.87 | 0.50 | 0.00 | 0.01 | 0.00 | 0.699 | 0.521 | 121.53 | 11.5 |
| 23.5 | 0.20 | 0.15 | 0.49 | 0.00 | 0.00 | 0.00 | 0.74 | 0.70 | 0.55 | 0.00 | 0.01 | 0.01 | 0.707 | 0.469 | 111.78 | 10.1 |
| 24.0 | 0.20 | 0.30 | 0.43 | 0.00 | 0.00 | 0.00 | 0.68 | 0.79 | 0.60 | 0.00 | 0.01 | 0.00 | 0.731 | 0.472 | 114.87 | 9.3 |
| 24.5 | 0.39 | 0.23 | 0.41 | 0.00 | 0.00 | 0.00 | 0.59 | 0.67 | 0.68 | -0.01 | 0.00 | 0.00 | 0.733 | 0.440 | 109.26 | 8.4 |
| 25.0 | 0.27 | 0.34 | 0.37 | -0.01 | 0.00 | 0.00 | 0.66 | 0.68 | 0.63 | 0.00 | -0.01 | 0.00 | 0.728 | 0.453 | 114.83 | 8.8 |

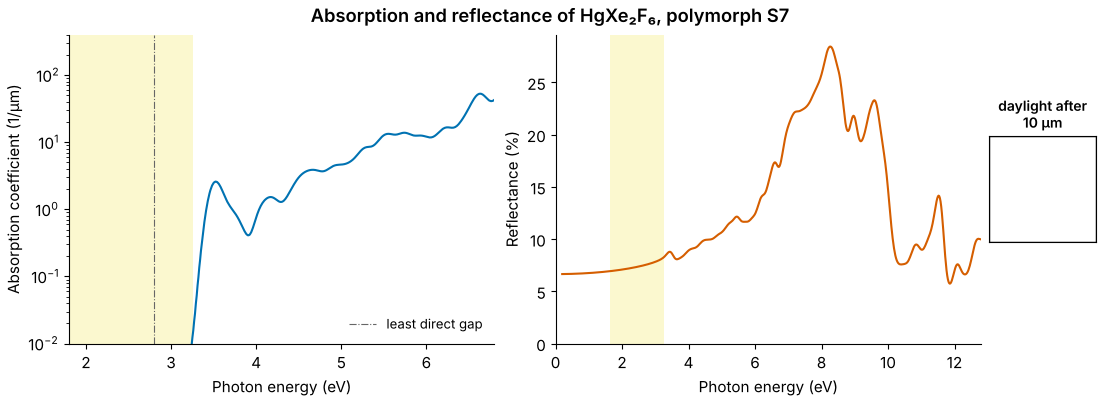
The absorption coefficient of the mean permittivity (left), and the reflectance face on as a mean over polarisations, smoothed by 0.05 eV (middle), moved up by 1.22 eV to HSE06's gap. Yellow marks the visible range. The square is the colour of daylight after 10 µm of the crystal, with no loss to reflection.

Daylight that has passed 10 µm of the crystal has the CIELAB coordinates L* 100, a* 0, b* 0, which is colourless. With no shift it has L* 53, a* 81, b* 64, which is red. Daylight and the eye are the CIE's standards, D65 and the observer of 1931. Excitons, which are left out, absorb below the gap, and so could colour it.

These are the most prominent peaks of the mean ε₂ between bands below 13 eV, after smoothing by 0.1 eV. The shares are those of the transitions within 0.25 eV of each, by the shells on which they start and end.

| Energy (eV) | ε₂ | Largest shares |
| --- | --- | --- |
| 3.54 | 0.18 | F p → Hg s 24%, F p → F p 17% and Hg d → Hg s 13% |
| 7.08 | 8.13 | F p → Xe p 42% and F p → F p 33% |
| 11.50 | 2.46 | F p → Xe d 18%, Xe p → Xe d 14% and F p → Hg p 10% |

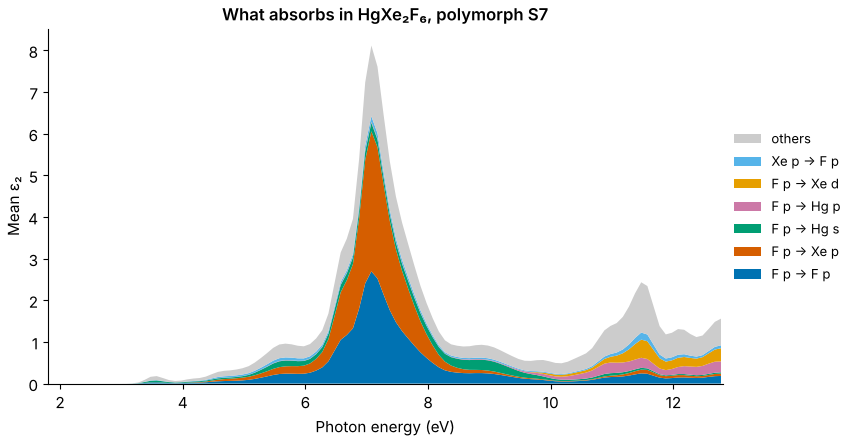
The mean ε₂, moved up by 1.22 eV to HSE06's gap, smoothed by 0.1 eV and split by the shells on which its transitions start and end. The shares are those at the coarser mesh's points, by the states' weights in the atoms' spheres.

#### Energy loss and films

A fast electron loses energy in proportion to −Im(1/ε), which peaks at a plasmon, where ε₁ passes through zero. A peak at which ε₁ stays far from zero comes from transitions between bands, and the main plasmon can lie above the range shown. Local fields, which are left out, move such peaks, and transitions above 30 eV count here only by their static part. The curve is highest near the end of its range, and isn't reliable there, since local fields can damp such a rise strongly and the calculated bands are running out.

A free-standing film of thickness d passes the share |(1 − r²) e^(iδ) / (1 − r² e^(2iδ))|² of the light, with r = (√ε − 1)/(√ε + 1) and δ = 2π √ε d/λ. The table gives it in %, for the mean permittivity.

| Wavelength (nm) | 50 nm | 200 nm | 1000 nm |
| --- | --- | --- | --- |
| 193 | 19.9 | 0.8 | 0.0 |
| 248 | 67.7 | 31.0 | 0.8 |
| 355 | 63.6 | 56.4 | 7.5 |
| 405 | 72.9 | 86.0 | 94.3 |
| 486 | 77.4 | 74.3 | 85.5 |
| 589 | 82.2 | 91.0 | 97.3 |
| 656 | 84.7 | 99.0 | 83.5 |
| 1064 | 93.0 | 79.5 | 88.5 |
| 1550 | 96.5 | 76.7 | 89.9 |
| 2500 | 98.6 | 84.8 | 79.4 |

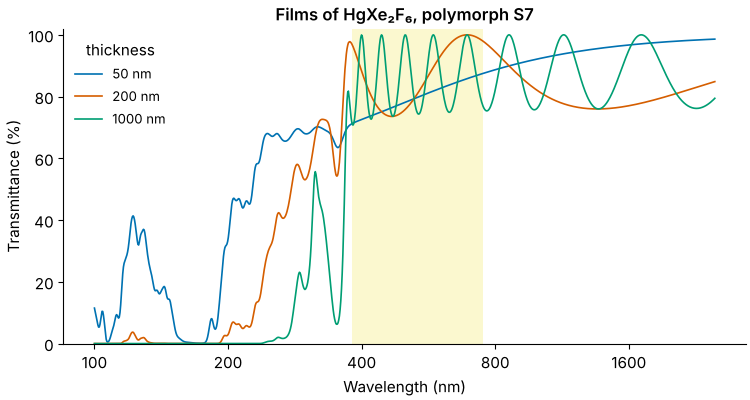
The transmittance of free-standing films of fine grains, with their interference fringes, moved up by 1.22 eV to HSE06's gap. Yellow marks the visible range.

#### Refractive index

Under the gap the principal indices are the roots of the tensor's eigenvalues, and the birefringence is the greatest less the least. The lattice's part, which lowers the index in the infrared, is left out.

| Wavelength (nm) | Least | Middle | Greatest | Mean | Birefringence |
| --- | --- | --- | --- | --- | --- |
| 486 | 1.559 | 1.566 | 2.100 | 1.742 | 0.540 |
| 589 | 1.545 | 1.554 | 2.067 | 1.722 | 0.522 |
| 656 | 1.540 | 1.550 | 2.055 | 1.715 | 0.515 |
| 1064 | 1.529 | 1.540 | 2.025 | 1.698 | 0.496 |
| 1550 | 1.525 | 1.536 | 2.015 | 1.692 | 0.490 |
| 2500 | 1.524 | 1.535 | 2.011 | 1.690 | 0.487 |
| 5000 | 1.523 | 1.534 | 2.008 | 1.688 | 0.486 |

The Abbe number is (n₅₈₉ − 1)/(n₄₈₆ − n₆₅₆) = 0.7223/0.02677 = 27. Infrared phonons and excitons, which are missing, would both lower it.

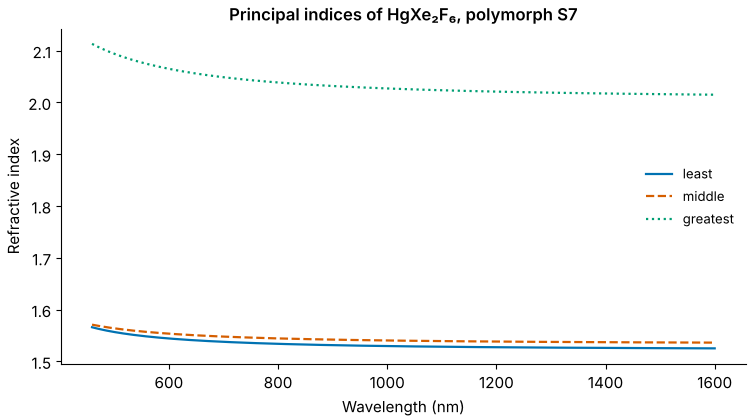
The three principal refractive indices where the crystal doesn't absorb by direct transitions, moved up by 1.22 eV to HSE06's gap. The lattice's part is left out.

Up to 2.10 eV the mean permittivity fits Sellmeier's form n² = 1.8884 + 1.0117 λ²/(λ² − 0.03839), with λ in µm, and misses by 2.1e-05 as a root mean square. From it come the group index, n − λ dn/dλ, and the dispersion of the group velocity, λ³/(2πc²) d²n/dλ². The lattice's part, which turns the dispersion negative in the infrared, is left out.

| Wavelength (nm) | Index | Group index | Dispersion (fs²/mm) |
| --- | --- | --- | --- |
| 656 | 1.732 | 1.795 | 245 |
| 1064 | 1.713 | 1.735 | 126 |
| 1550 | 1.708 | 1.718 | 82 |
| 2500 | 1.705 | 1.708 | 49 |

#### Excitons

The band structure's run gave the edges' curvatures along x, y and z, as inverse masses in units of the free electron's: 1.323, 0.241, 0.000 for holes and 2.215, 1.659, 0.000 for electrons. Their means are 0.521 and 1.291, so the reduced mass is μ = 1/(0.521 + 1.291) = 0.552. With the electronic permittivity ε = 2.90, the hydrogen model binds an exciton by 13.606 eV × μ/ε² = 892 meV, at a radius of 0.529 Å × ε/μ = 2.8 Å. That radius is under 8 Å, the least at which the model is trusted here, so the number only says that the exciton is tightly bound.

#### As a solar absorber

A film of thickness d with a mirror behind it absorbs the share 1 − exp(−2αd) of each energy in the standard spectrum AM1.5G (ASTM G173, 1000 W/m²), which gives its short-circuit current J. Its dark current is taken as the emission of a perfect absorber with its gap of 2.7999 eV, without spin–orbit coupling, at 300 K: J₀ = 2πq (kT)³ (x² + 2x + 2) exp(−x)/(h³c²) = 3.01e-41 mA/cm², with q the electron's charge and x the gap over kT. So a weak edge lowers the current, and isn't allowed to raise the open-circuit voltage, V = kT ln(J/J₀ + 1)/q. The efficiency is the greatest power on the diode's curve, J × V × the fill factor, over the sunlight's. All the sunlight above the gap would give 3.1 mA/cm² and 7.1%, which is Shockley and Queisser's limit. Defects, reflection and transport are left out.

| Thickness (nm) | J (mA/cm²) | Share of the light above the gap (%) | V (V) | Fill factor | Efficiency (%) |
| --- | --- | --- | --- | --- | --- |
| 50 | 0.09 | 3 | 2.350 | 0.940 | 0.2 |
| 100 | 0.17 | 5 | 2.366 | 0.940 | 0.4 |
| 200 | 0.29 | 9 | 2.380 | 0.941 | 0.6 |
| 500 | 0.49 | 16 | 2.394 | 0.941 | 1.1 |
| 1000 | 0.63 | 20 | 2.400 | 0.941 | 1.4 |
| 2000 | 0.73 | 24 | 2.404 | 0.941 | 1.7 |
| 5000 | 0.82 | 27 | 2.407 | 0.941 | 1.9 |

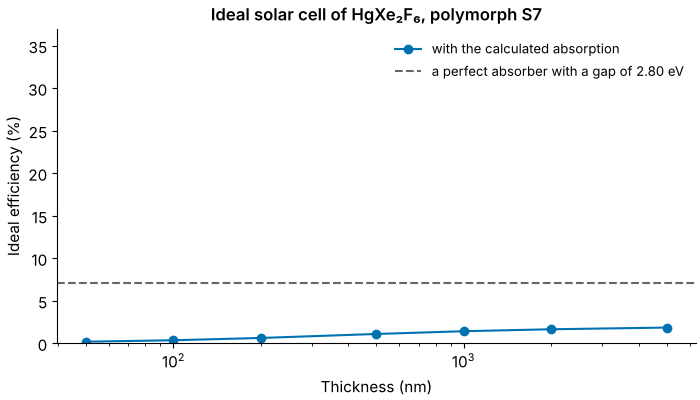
An ideal solar cell's efficiency against the film's thickness, with two passes of the light and a perfect absorber's dark current.

#### Error bars

Each value was found again from the coarser mesh's spectrum, and with the gap raised by its own error bar. Its error bar is the root of the sum of the two changes' squares. That covers the sampling of the Brillouin zone alone, and not along a₃, where both meshes have the same count. The last column has each value with r²SCAN+rVV10's own gap, and so shows how much it hangs on the functional. Neither covers excitons, local fields or the lattice's motion.

|  | Finer mesh | Coarser mesh | Gap raised by its error bar | ± | With no shift |
| --- | --- | --- | --- | --- | --- |
| Mean electronic permittivity after the shift | 2.900 | 2.895 | 2.868 | 0.032 | 3.193 |
| Least principal permittivity | 2.318 | 2.310 | 2.300 | 0.020 | 2.486 |
| Greatest principal permittivity | 4.030 | 4.029 | 3.972 | 0.058 | 4.572 |
| Mean index at 589 nm | 1.7223 | 1.7204 | 1.7111 | 0.0114 | – |
| Birefringence at 589 nm without local fields | 0.5222 | 0.5239 | 0.5118 | 0.0105 | – |
| Abbe number | 27.0 | 27.3 | 29.0 | 2.1 | – |
| Energy at which absorption first reaches 1 per µm (eV) | 3.414 | 3.616 | 3.571 | 0.256 | 2.220 |
| Absorption 0.5 eV above the least direct gap (1/µm) | 0.05 | 0.00 | 0.05 | 0.05 | 0.03 |
| Absorption 1 eV above the least direct gap (1/µm) | 0.69 | 3.52 | 0.72 | 2.83 | 0.46 |
| Ideal solar efficiency of a 500 nm film (%) | 1.11 | 0.63 | 0.76 | 0.59 | 7.77 |
| Ideal solar efficiency of a 2 µm film (%) | 1.66 | 0.82 | 1.08 | 1.02 | 12.91 |
| Solar limit of a perfect absorber with the same gap (%) | 7.12 | 7.12 | 5.10 | 2.02 | 30.99 |
| Reflectance at 589 nm (%) | 7.14 | 7.11 | 6.98 | 0.16 | 9.08 |

The error bar of HSE06's gaps is the 0.1599 eV between its two meshes, and covers the mesh alone.

#### Limits

The shift rests on HSE06. Another hybrid can give another gap, which the error bars don't cover.

The exciton's radius is too small for the hydrogen model, so its binding is only a rough size.

Local fields differ between the axes, so they can change the birefringence by far more than its error bar here. A self-consistent response to a field includes them, and this spectrum doesn't.

Gaussians at a few k-points give the absorption just above the edge as separate bumps, and what they spill under the least direct gap is cut from ε₂ but kept in ε₁. So the onset and any thin film's efficiency are rough.



Further known sources of error: the limited number of empty bands.

## Carrier masses of HgXe2F6 (S7)

The bands are VASP's, in r²SCAN, with a Hubbard U where the polymorph has one.

The values are those of state S7, which stands for the polymorph.

### The bands

The cell, in Å, is the one relaxed in r²SCAN+rVV10, with 54 atoms. Tensors below are in its Cartesian frame, directions in square brackets are the nearest short multiples of its vectors, within 8°, and k-points are fractions of its reciprocal vectors.

```
    4.0145     0.0010     0.0018
   -0.0117     4.1349    -0.0045
   -1.7343    -1.3481    59.0031
```

The density was found in r²SCAN without spin–orbit coupling, in VASP, with plane waves to 500 eV on a 6×6×2 mesh. rVV10, which serves the forces, is left out.

VASP printed these iterations, with the energy, its change and the residuals:

```
       N       E                     dE             d eps       ncg     rms          rms(c)
DAV:   1    -0.742627118148E+03   -0.74263E+03   -0.96836E+00 28680   0.127E+01    0.415E+00
DAV:   2    -0.742423716377E+03    0.20340E+00   -0.11355E+00 32475   0.573E+00    0.217E+00
DAV:   3    -0.742420347270E+03    0.33691E-02   -0.19902E-01 33765   0.166E+00    0.119E+00
DAV:   4    -0.742421263038E+03   -0.91577E-03   -0.56109E-02 33420   0.126E+00    0.533E-01
DAV:   5    -0.742418397348E+03    0.28657E-02   -0.59574E-03 33525   0.475E-01    0.162E-01
DAV:   6    -0.742418598233E+03   -0.20089E-03   -0.18294E-03 31980   0.164E-01    0.688E-02
DAV:   7    -0.742418716037E+03   -0.11780E-03   -0.10415E-04 15015   0.497E-02    0.199E-02
DAV:   8    -0.742418742988E+03   -0.26950E-04   -0.50350E-05 14040   0.400E-02    0.105E-02
DAV:   9    -0.742418741457E+03    0.15311E-05   -0.21221E-05 13740   0.221E-02
   1 F= -.74241874E+03 E0= -.74241874E+03  d E =-.115099E-46
```

Transport needs the bands' slopes within a few kT of each edge, which a uniform mesh smooths over where a valley is narrow. So the levels were found on a 10×10×2 mesh. No band bends sharply enough near an edge to need a finer spacing there. The mesh has 104 distinct k-points. 36 valence and 4 conduction bands come within 1.2 eV of the edges, and BoltzTraP2 fitted each by a Fourier series that reaches 218 Å in real space. The density, the levels and the fit took 5133 s on 60 CPUs (AMD EPYC).

These are the levels in eV that VASP returned at those k-points, beginning with the nearest to either edge. V1 is the highest valence level and C1 the lowest conduction level.

| k | V3 | V2 | V1 | C1 | C2 | C3 |
| --- | --- | --- | --- | --- | --- | --- |
| (0, 0, 0.5) | −0.8332 | −0.7808 | −0.7368 | 0.8817 | 1.5536 | 1.9936 |
| (0, 0, 0) | −0.8332 | −0.7809 | −0.7368 | 0.8818 | 1.5536 | 1.9937 |
| (0, 0.1, 0) | −0.8746 | −0.8516 | −0.7572 | 1.0292 | 1.6682 | 2.0647 |
| (0, 0.1, 0.5) | −0.8746 | −0.8516 | −0.7572 | 1.0292 | 1.6683 | 2.0647 |
| (0.1, 0, 0) | −0.8980 | −0.8525 | −0.7999 | 1.0827 | 1.6968 | 2.0709 |
| (0.1, 0, 0.5) | −0.8980 | −0.8525 | −0.7999 | 1.0827 | 1.6968 | 2.0708 |
| (0.1, −0.1, 0) | −0.9545 | −0.9015 | −0.8021 | 1.2203 | 1.8000 | 2.1369 |
| (0.1, −0.1, 0.5) | −0.9545 | −0.9015 | −0.8021 | 1.2203 | 1.8000 | 2.1370 |
| (0, 0.5, 0) | −0.9838 | −0.9159 | −0.8051 | 2.6128 | 2.7984 | 2.8334 |
| (0, 0.5, 0.5) | −0.9839 | −0.9161 | −0.8051 | 2.6127 | 2.7984 | 2.8333 |
| (0.1, 0.1, 0) | −0.9497 | −0.9077 | −0.8092 | 1.2212 | 1.7997 | 2.1370 |
| (0.1, 0.1, 0.5) | −0.9497 | −0.9077 | −0.8092 | 1.2212 | 1.7996 | 2.1370 |
| (0, 0.2, 0.5) | −0.9117 | −0.9049 | −0.8166 | 1.4609 | 1.9704 | 2.2607 |
| (0, 0.2, 0) | −0.9118 | −0.9049 | −0.8167 | 1.4609 | 1.9704 | 2.2608 |
| (0, 0.4, 0) | −0.9692 | −0.9396 | −0.8196 | 2.5161 | 2.7117 | 2.7504 |
| (0, 0.4, 0.5) | −0.9692 | −0.9396 | −0.8196 | 2.5161 | 2.7117 | 2.7492 |
| (0.1, 0.5, 0) | −0.9904 | −0.9407 | −0.8256 | 2.6152 | 2.7926 | 2.8284 |
| (0.1, 0.5, 0.5) | −0.9904 | −0.9406 | −0.8256 | 2.6152 | 2.7926 | 2.8284 |
| (0.1, 0.4, 0) | −0.9743 | −0.9494 | −0.8390 | 2.5329 | 2.7179 | 2.7566 |
| (0.1, 0.4, 0.5) | −0.9743 | −0.9494 | −0.8390 | 2.5329 | 2.7178 | 2.7563 |
| (0.1, −0.4, 0) | −0.9982 | −0.9601 | −0.8393 | 2.5317 | 2.7165 | 2.7553 |
| (0.1, −0.4, 0.5) | −0.9982 | −0.9601 | −0.8393 | 2.5317 | 2.7164 | 2.7549 |
| (0.1, −0.2, 0) | −0.9461 | −0.9418 | −0.8490 | 1.6231 | 2.0672 | 2.3200 |
| (0.1, −0.2, 0.5) | −0.9450 | −0.9427 | −0.8490 | 1.6231 | 2.0672 | 2.3201 |
| (0.1, 0.2, 0) | −0.9497 | −0.9421 | −0.8544 | 1.6230 | 2.0660 | 2.3201 |
| (0.1, 0.2, 0.5) | −0.9497 | −0.9421 | −0.8544 | 1.6230 | 2.0660 | 2.3201 |
| (0.2, 0, 0) | −1.0194 | −0.9495 | −0.8587 | 1.6134 | 2.0424 | 2.2845 |
| (0.2, 0, 0.5) | −1.0195 | −0.9496 | −0.8587 | 1.6134 | 2.0424 | 2.2846 |
| (0, 0.3, 0) | −0.9436 | −0.9111 | −0.8618 | 2.0857 | 2.3236 | 2.5114 |
| (0, 0.3, 0.5) | −0.9437 | −0.9111 | −0.8618 | 2.0857 | 2.3237 | 2.5114 |
| (0.2, −0.1, 0) | −1.0396 | −0.9686 | −0.8711 | 1.7283 | 2.1120 | 2.3360 |
| (0.2, −0.1, 0.5) | −1.0398 | −0.9685 | −0.8711 | 1.7284 | 2.1120 | 2.3361 |
| (0.2, 0.1, 0) | −1.0188 | −0.9719 | −0.8766 | 1.7278 | 2.1110 | 2.3362 |
| (0.2, 0.1, 0.5) | −1.0189 | −0.9719 | −0.8766 | 1.7278 | 2.1111 | 2.3363 |
| (0.1, 0.3, 0) | −0.9672 | −0.9285 | −0.8799 | 2.2001 | 2.3770 | 2.5388 |
| (0.1, 0.3, 0.5) | −0.9672 | −0.9285 | −0.8799 | 2.2001 | 2.3769 | 2.5386 |
| (0.1, −0.3, 0) | −0.9711 | −0.9301 | −0.8803 | 2.2014 | 2.3788 | 2.5369 |
| (0.1, −0.3, 0.5) | −0.9711 | −0.9301 | −0.8803 | 2.2014 | 2.3788 | 2.5368 |
| (0.2, 0.5, 0) | −1.0391 | −0.9723 | −0.8823 | 2.6183 | 2.7757 | 2.8144 |
| (0.2, 0.5, 0.5) | −1.0391 | −0.9723 | −0.8823 | 2.6182 | 2.7757 | 2.8143 |
| (0.2, 0.4, 0) | −1.0324 | −0.9548 | −0.8923 | 2.5661 | 2.7281 | 2.7676 |
| (0.2, 0.4, 0.5) | −1.0324 | −0.9548 | −0.8923 | 2.5661 | 2.7281 | 2.7676 |
| (0.2, −0.4, 0) | −1.0340 | −0.9911 | −0.8927 | 2.5641 | 2.7258 | 2.7654 |
| (0.2, −0.4, 0.5) | −1.0339 | −0.9911 | −0.8927 | 2.5641 | 2.7259 | 2.7654 |
| (0.2, −0.2, 0) | −1.0139 | −1.0095 | −0.9095 | 2.0574 | 2.2845 | 2.4573 |
| (0.2, −0.2, 0.5) | −1.0134 | −1.0099 | −0.9095 | 2.0574 | 2.2845 | 2.4573 |
| (0.2, 0.2, 0.5) | −1.0119 | −0.9801 | −0.9144 | 2.0549 | 2.2830 | 2.4599 |
| (0.2, 0.2, 0) | −1.0117 | −0.9802 | −0.9145 | 2.0549 | 2.2830 | 2.4600 |
| (0.4, 0.2, 0) | −1.1289 | −1.0803 | −0.9278 | 2.5962 | 2.7479 | 2.7867 |
| (0.4, 0.2, 0.5) | −1.1289 | −1.0802 | −0.9278 | 2.5962 | 2.7479 | 2.7867 |
| (0.4, 0.1, 0) | −1.1549 | −1.0869 | −0.9286 | 2.5818 | 2.7469 | 2.7847 |
| (0.4, 0.1, 0.5) | −1.1548 | −1.0868 | −0.9286 | 2.5818 | 2.7469 | 2.7847 |
| (0.2, 0.3, 0) | −0.9935 | −0.9464 | −0.9288 | 2.4142 | 2.5912 | 2.6084 |
| (0.2, 0.3, 0.5) | −0.9935 | −0.9463 | −0.9288 | 2.4143 | 2.5915 | 2.6079 |
| (0.2, −0.3, 0.5) | −1.0268 | −0.9665 | −0.9295 | 2.4114 | 2.5960 | 2.6088 |
| (0.2, −0.3, 0) | −1.0270 | −0.9665 | −0.9296 | 2.4114 | 2.5955 | 2.6100 |
| (0.5, 0.1, 0) | −1.1785 | −1.1720 | −0.9304 | 2.6572 | 2.8246 | 2.8575 |
| (0.5, 0.1, 0.5) | −1.1785 | −1.1720 | −0.9304 | 2.6572 | 2.8245 | 2.8575 |
| (0.5, 0, 0) | −1.1901 | −1.1772 | −0.9333 | 2.6594 | 2.8337 | 2.8653 |
| (0.5, 0, 0.5) | −1.1901 | −1.1772 | −0.9333 | 2.6594 | 2.8337 | 2.8653 |
| (0.5, 0.2, 0) | −1.1475 | −1.1414 | −0.9352 | 2.6484 | 2.7987 | 2.8355 |
| (0.5, 0.2, 0.5) | −1.1475 | −1.1414 | −0.9352 | 2.6484 | 2.7987 | 2.8355 |
| (0.3, 0.2, 0) | −1.0846 | −0.9960 | −0.9390 | 2.4463 | 2.6157 | 2.6479 |
| (0.3, 0.2, 0.5) | −1.0845 | −0.9960 | −0.9390 | 2.4462 | 2.6157 | 2.6475 |
| (0.4, 0, 0) | −1.1421 | −1.0831 | −0.9423 | 2.5745 | 2.7447 | 2.7829 |
| (0.4, 0, 0.5) | −1.1421 | −1.0831 | −0.9423 | 2.5745 | 2.7447 | 2.7829 |
| (0.3, 0.1, 0) | −1.0591 | −0.9837 | −0.9431 | 2.3472 | 2.4528 | 2.5603 |
| (0.3, 0.1, 0.5) | −1.0591 | −0.9837 | −0.9431 | 2.3472 | 2.4528 | 2.5602 |
| (0.4, 0.3, 0) | −1.0812 | −1.0751 | −0.9466 | 2.6065 | 2.7420 | 2.7845 |
| (0.4, 0.3, 0.5) | −1.0811 | −1.0751 | −0.9466 | 2.6065 | 2.7420 | 2.7844 |
| (0.3, 0, 0) | −1.0421 | −0.9880 | −0.9478 | 2.2882 | 2.3987 | 2.5377 |
| (0.3, 0, 0.5) | −1.0421 | −0.9880 | −0.9479 | 2.2882 | 2.3987 | 2.5377 |
| (0.3, 0.3, 0.5) | −1.0288 | −1.0003 | −0.9480 | 2.5329 | 2.6832 | 2.7246 |
| (0.3, 0.3, 0) | −1.0288 | −1.0003 | −0.9481 | 2.5328 | 2.6831 | 2.7245 |
| (0.4, −0.1, 0) | −1.1499 | −1.0793 | −0.9504 | 2.5805 | 2.7457 | 2.7834 |
| (0.4, −0.1, 0.5) | −1.1499 | −1.0793 | −0.9504 | 2.5805 | 2.7456 | 2.7833 |
| (0.3, −0.1, 0) | −1.0552 | −1.0013 | −0.9550 | 2.3468 | 2.4587 | 2.5585 |
| (0.3, −0.1, 0.5) | −1.0552 | −1.0013 | −0.9550 | 2.3468 | 2.4587 | 2.5585 |
| (0.5, 0.3, 0) | −1.1189 | −1.1099 | −0.9550 | 2.6314 | 2.7630 | 2.8058 |
| (0.5, 0.3, 0.5) | −1.1190 | −1.1098 | −0.9550 | 2.6313 | 2.7630 | 2.8057 |
| (0.3, 0.5, 0) | −1.0904 | −0.9851 | −0.9587 | 2.6156 | 2.7510 | 2.7944 |
| (0.3, 0.5, 0.5) | −1.0903 | −0.9852 | −0.9587 | 2.6156 | 2.7510 | 2.7944 |
| (0.4, −0.2, 0) | −1.1306 | −1.0697 | −0.9608 | 2.5940 | 2.7459 | 2.7843 |
| (0.4, −0.2, 0.5) | −1.1306 | −1.0698 | −0.9608 | 2.5939 | 2.7458 | 2.7843 |
| (0.3, 0.4, 0) | −1.0786 | −0.9669 | −0.9633 | 2.5943 | 2.7333 | 2.7760 |
| (0.3, 0.4, 0.5) | −1.0785 | −0.9669 | −0.9633 | 2.5943 | 2.7334 | 2.7760 |
| (0.3, −0.4, 0) | −1.0680 | −0.9999 | −0.9637 | 2.5922 | 2.7314 | 2.7739 |
| (0.3, −0.4, 0.5) | −1.0679 | −0.9999 | −0.9637 | 2.5921 | 2.7313 | 2.7738 |
| (0.4, 0.4, 0) | −1.0965 | −1.0300 | −0.9722 | 2.6090 | 2.7325 | 2.7788 |
| (0.4, 0.4, 0.5) | −1.0965 | −1.0300 | −0.9722 | 2.6089 | 2.7325 | 2.7788 |
| (0.3, −0.2, 0.5) | −1.0850 | −1.0117 | −0.9751 | 2.4430 | 2.6127 | 2.6531 |
| (0.3, −0.2, 0) | −1.0849 | −1.0117 | −0.9752 | 2.4430 | 2.6125 | 2.6532 |
| (0.4, −0.3, 0) | −1.0762 | −1.0694 | −0.9782 | 2.6043 | 2.7402 | 2.7821 |
| (0.4, −0.3, 0.5) | −1.0762 | −1.0694 | −0.9782 | 2.6043 | 2.7402 | 2.7821 |
| (0.5, 0.4, 0) | −1.1043 | −1.0651 | −0.9783 | 2.6124 | 2.7309 | 2.7793 |
| (0.5, 0.4, 0.5) | −1.1043 | −1.0651 | −0.9783 | 2.6124 | 2.7309 | 2.7792 |
| (0.4, 0.5, 0) | −1.0993 | −1.0204 | −0.9880 | 2.6082 | 2.7277 | 2.7761 |
| (0.4, 0.5, 0.5) | −1.0994 | −1.0204 | −0.9880 | 2.6081 | 2.7276 | 2.7761 |
| (0.5, 0.5, 0) | −1.0922 | −1.0386 | −0.9880 | 2.6040 | 2.7178 | 2.7685 |
| (0.5, 0.5, 0.5) | −1.0923 | −1.0387 | −0.9880 | 2.6040 | 2.7178 | 2.7685 |
| (0.4, −0.4, 0) | −1.0855 | −1.0296 | −0.9901 | 2.6076 | 2.7315 | 2.7772 |
| (0.4, −0.4, 0.5) | −1.0855 | −1.0296 | −0.9901 | 2.6075 | 2.7314 | 2.7772 |
| (0.3, −0.3, 0) | −1.0274 | −1.0036 | −0.9991 | 2.5295 | 2.6799 | 2.7210 |
| (0.3, −0.3, 0.5) | −1.0274 | −1.0037 | −0.9991 | 2.5294 | 2.6799 | 2.7209 |

BoltzTraP2 returned −0.7368 eV for the valence band's top and 0.8817 eV for the conduction band's bottom. Their difference is a gap of 1.619 eV, against 1.577 eV in the run that relaxed the cell, which had rVV10 and other settings. A semilocal gap is too narrow, and a hybrid functional widens it by mixing in exact exchange. In separate runs in our DFT code, the dielectric-dependent hybrid of r²SCAN made this state's gap 2.993 eV wider than r²SCAN did, so for transport the two sides were moved that much further apart. That matters only for carriers that heat excites across it, and leaves the masses as they are.

A series can swing between its points, so 20 further k-points beside the edges were calculated and kept out of the fit:

| k | V1 calculated | V1 fitted | C1 calculated | C1 fitted |
| --- | --- | --- | --- | --- |
| (0.003, −0.007, −0.022) | −0.7370 | −0.7370 | 0.8827 | 0.8828 |
| (−0.016, −0.005, 0.056) | −0.7400 | −0.7394 | 0.8873 | 0.8878 |
| (−0.01, 0.019, −0.141) | −0.7385 | −0.7386 | 0.8890 | 0.8896 |
| (−0.041, 0.035, 0.114) | −0.7547 | −0.7535 | 0.9343 | 0.9372 |
| (0.003, −0.007, 0.479) | −0.7370 | −0.7370 | 0.8826 | 0.8827 |
| (−0.016, −0.005, −0.444) | −0.7400 | −0.7394 | 0.8872 | 0.8877 |
| (−0.01, 0.019, 0.359) | −0.7385 | −0.7386 | 0.8890 | 0.8896 |
| (−0.041, 0.035, −0.387) | −0.7547 | −0.7535 | 0.9343 | 0.9372 |
| (0.003, 0.093, −0.022) | −0.7546 | −0.7547 | 1.0092 | 1.0098 |
| (−0.016, 0.095, 0.056) | −0.7562 | −0.7564 | 1.0191 | 1.0197 |
| (−0.01, 0.119, −0.141) | −0.7658 | −0.7658 | 1.0927 | 1.0906 |
| (−0.041, 0.135, 0.114) | −0.7813 | −0.7818 | 1.1826 | 1.1787 |
| (0.003, 0.093, 0.479) | −0.7547 | −0.7547 | 1.0092 | 1.0098 |
| (−0.016, 0.095, −0.444) | −0.7562 | −0.7564 | 1.0191 | 1.0197 |
| (−0.01, 0.119, 0.359) | −0.7658 | −0.7658 | 1.0927 | 1.0906 |
| (−0.041, 0.135, −0.387) | −0.7813 | −0.7818 | 1.1826 | 1.1787 |
| (0.103, −0.007, −0.022) | −0.8003 | −0.8016 | 1.0948 | 1.0942 |
| (0.084, −0.005, 0.056) | −0.7929 | −0.7876 | 1.0263 | 1.0285 |
| (0.09, 0.019, −0.141) | −0.7974 | −0.7932 | 1.0518 | 1.0536 |
| (0.059, 0.035, 0.114) | −0.7752 | −0.7684 | 0.9716 | 0.9754 |

Over all the bands, weighted by how near each level is to its edge, the root mean square miss is 6.0 meV. The series doesn't overshoot the calculated edges.

### Valleys and band edges

A valley is a minimum of a band's distance from the gap. Minima with a barrier of under 15 meV between them count as one valley, which is placed at a point of symmetry if it holds one, and its depth is that of its lowest point. These lie within 0.3 eV of their edge. Copies are those that symmetry makes, less any that are joined in that way, and more copies or bands hold more carriers at the same energy.

| Carriers | k | Depth (eV) | Copies | Bands |
| --- | --- | --- | --- | --- |
| holes | (0, 0, 0) | 0.000 | 1 | 1 |
| holes | (0, 0, 0.5) | 0.044 | 1 | 1 |
| holes | (0, 0.5, 0) | 0.068 | 1 | 1 |
| holes | (0, 0, 0.5) | 0.096 | 1 | 1 |
| holes | (0, 0, 0) | 0.144 | 1 | 1 |
| holes | (0, 0, 0.5) | 0.178 | 1 | 1 |
| holes | (0, 0.5, 0) | 0.179 | 1 | 1 |
| holes | (0.5, 0, 0) | 0.186 | 1 | 1 |
| holes | (0, 0, 0.5) | 0.228 | 1 | 1 |
| holes | (0, 0, 0.5) | 0.261 | 1 | 1 |
| electrons | (0, 0, 0.5) | 0.000 | 1 | 1 |

The highest valence band is 0.26 eV wide among the calculated points, and the lowest conduction band 1.78 eV.

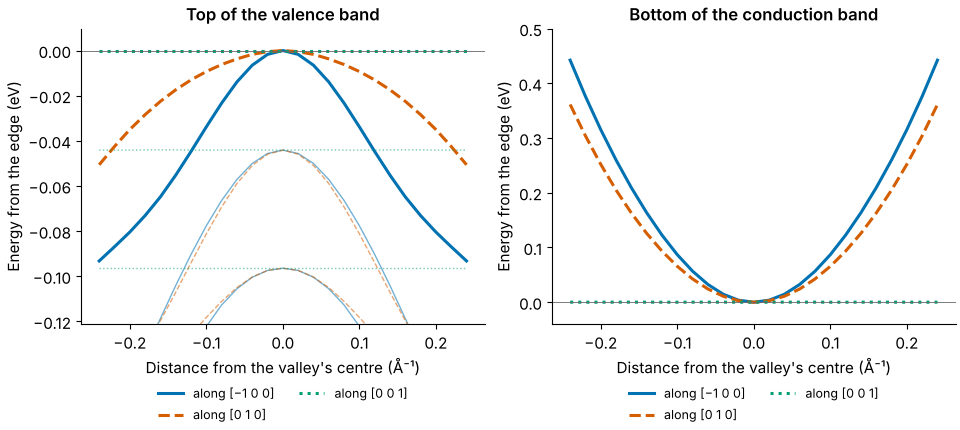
The interpolated bands of HgXe2F6 (S7) near each edge, in r²SCAN, along the three principal axes of that side's conductivity. Thick lines are the band at the edge, and thin ones any of the next three that come into view. The two panels have their own scales.

The band at the holes' edge, in eV from that edge, through k = (0, 0, 0):

| Distance (Å⁻¹) | Along [−1 0 0] | Along [0 1 0] | Along [0 0 1] |
| --- | --- | --- | --- |
| −0.24 | −0.0932 | −0.0506 | 0.0000 |
| −0.22 | −0.0869 | −0.0425 | 0.0000 |
| −0.20 | −0.0804 | −0.0350 | 0.0000 |
| −0.18 | −0.0731 | −0.0284 | 0.0000 |
| −0.16 | −0.0648 | −0.0225 | 0.0000 |
| −0.14 | −0.0552 | −0.0174 | 0.0000 |
| −0.12 | −0.0447 | −0.0130 | 0.0000 |
| −0.10 | −0.0338 | −0.0093 | 0.0000 |
| −0.08 | −0.0233 | −0.0062 | 0.0000 |
| −0.06 | −0.0139 | −0.0037 | 0.0000 |
| −0.04 | −0.0065 | −0.0017 | 0.0000 |
| −0.02 | −0.0017 | −0.0005 | 0.0000 |
| 0.00 | 0.0000 | 0.0000 | 0.0000 |
| 0.02 | −0.0017 | −0.0005 | 0.0000 |
| 0.04 | −0.0065 | −0.0017 | 0.0000 |
| 0.06 | −0.0139 | −0.0037 | 0.0000 |
| 0.08 | −0.0233 | −0.0062 | 0.0000 |
| 0.10 | −0.0338 | −0.0093 | 0.0000 |
| 0.12 | −0.0447 | −0.0130 | 0.0000 |
| 0.14 | −0.0552 | −0.0174 | 0.0000 |
| 0.16 | −0.0648 | −0.0225 | 0.0000 |
| 0.18 | −0.0731 | −0.0284 | 0.0000 |
| 0.20 | −0.0804 | −0.0350 | 0.0000 |
| 0.22 | −0.0869 | −0.0425 | 0.0000 |
| 0.24 | −0.0932 | −0.0506 | 0.0000 |

Its rise is its mean move away from the gap at ±0.04 Å⁻¹, and a parabola has m/mₑ = 3.81 eV Å² × k² over that rise. These masses are the fitted series' at this one point, and the next section's average over all the warm carriers. A rise that is smaller than the fit's miss of 6.0 meV gives only a rough one.

| Along | Rise (meV) | Mass (mₑ) |
| --- | --- | --- |
| [−1 0 0] | 6.50 | 0.94 |
| [0 1 0] | 1.70 | 3.6 |
| [0 0 1] | 0.00 | flat |

The band at the electrons' edge, in eV from that edge, through k = (0, 0, 0.5):

| Distance (Å⁻¹) | Along [−1 0 0] | Along [0 1 0] | Along [0 0 1] |
| --- | --- | --- | --- |
| −0.24 | 0.4424 | 0.3614 | 0.0001 |
| −0.22 | 0.3762 | 0.3041 | 0.0000 |
| −0.20 | 0.3154 | 0.2520 | 0.0000 |
| −0.18 | 0.2599 | 0.2050 | 0.0001 |
| −0.16 | 0.2093 | 0.1630 | 0.0001 |
| −0.14 | 0.1636 | 0.1259 | 0.0001 |
| −0.12 | 0.1227 | 0.0934 | 0.0000 |
| −0.10 | 0.0869 | 0.0656 | 0.0000 |
| −0.08 | 0.0567 | 0.0425 | 0.0001 |
| −0.06 | 0.0325 | 0.0242 | 0.0001 |
| −0.04 | 0.0146 | 0.0109 | 0.0001 |
| −0.02 | 0.0037 | 0.0027 | 0.0000 |
| 0.00 | 0.0000 | 0.0000 | 0.0000 |
| 0.02 | 0.0037 | 0.0027 | 0.0000 |
| 0.04 | 0.0146 | 0.0109 | 0.0001 |
| 0.06 | 0.0325 | 0.0242 | 0.0001 |
| 0.08 | 0.0567 | 0.0425 | 0.0001 |
| 0.10 | 0.0869 | 0.0656 | 0.0000 |
| 0.12 | 0.1227 | 0.0934 | 0.0000 |
| 0.14 | 0.1636 | 0.1259 | 0.0001 |
| 0.16 | 0.2093 | 0.1630 | 0.0001 |
| 0.18 | 0.2599 | 0.2050 | 0.0001 |
| 0.20 | 0.3154 | 0.2520 | 0.0000 |
| 0.22 | 0.3762 | 0.3041 | 0.0000 |
| 0.24 | 0.4424 | 0.3614 | 0.0001 |

Its rises and masses are found in the same way.

| Along | Rise (meV) | Mass (mₑ) |
| --- | --- | --- |
| [−1 0 0] | 14.60 | 0.42 |
| [0 1 0] | 10.90 | 0.56 |
| [0 0 1] | 0.10 | flat |

### Effective masses

The mass that counts for conduction averages over every valley and band that the carriers occupy. With one time τ between collisions, σ = ne²τ/m, so the calculated σ/τ and n give the tensor 1/m without any knowledge of τ.

For holes at 300 K, BoltzTraP2 returned these densities and conductivities, with σ/τ in 10¹⁶ S/(m s):

| Fermi level into the band (eV) | Holes per cm³ | xx | xy | xz | yy | yz | zz |
| --- | --- | --- | --- | --- | --- | --- | --- |
| −0.220 | 1.21×10¹⁶ | 0.0168 | 0.0005 | 0.0000 | 0.0075 | 0.0000 | 0.0000 |
| −0.200 | 2.61×10¹⁶ | 0.0364 | 0.0010 | 0.0000 | 0.0163 | 0.0000 | 0.0000 |
| −0.180 | 5.67×10¹⁶ | 0.0789 | 0.0023 | 0.0000 | 0.0354 | 0.0000 | 0.0000 |
| −0.160 | 1.23×10¹⁷ | 0.1710 | 0.0049 | 0.0001 | 0.0767 | −0.0001 | 0.0000 |
| −0.140 | 2.66×10¹⁷ | 0.3703 | 0.0106 | 0.0002 | 0.1662 | −0.0002 | 0.0000 |
| −0.120 | 5.75×10¹⁷ | 0.8004 | 0.0229 | 0.0003 | 0.3595 | −0.0004 | 0.0000 |
| −0.100 | 1.24×10¹⁸ | 1.7250 | 0.0493 | 0.0007 | 0.7762 | −0.0008 | 0.0000 |
| −0.080 | 2.67×10¹⁸ | 3.6931 | 0.1055 | 0.0016 | 1.6686 | −0.0017 | 0.0000 |
| −0.060 | 5.69×10¹⁸ | 7.7993 | 0.2222 | 0.0033 | 3.5538 | −0.0037 | 0.0000 |
| −0.040 | 1.19×10¹⁹ | 16.0354 | 0.4542 | 0.0068 | 7.4328 | −0.0078 | 0.0000 |
| −0.020 | 2.41×10¹⁹ | 31.4272 | 0.8791 | 0.0133 | 15.0437 | −0.0158 | 0.0001 |
| 0.000 | 4.64×10¹⁹ | 57.2634 | 1.5615 | 0.0243 | 28.9177 | −0.0304 | 0.0001 |
| +0.020 | 8.41×10¹⁹ | 95.5296 | 2.4806 | 0.0407 | 51.9177 | −0.0547 | 0.0002 |

Between those rows, the 1.0×10¹⁷ holes per cm³ of a net doping of 10¹⁷ have this σ/τ, in the same unit:

```
    0.139334     0.003989     0.000059
    0.003989     0.062496    -0.000065
    0.000059    -0.000065     0.000000
```

Dividing by ne²/mₑ = 0.2818, also in that unit, gives 1/m in 1/mₑ:

```
    0.49445     0.01416     0.00021
    0.01416     0.22178    -0.00023
    0.00021    -0.00023     0.00000
```

Its principal masses are 2.0 along [1 0 0], 4.5 along [0 1 0] and over 30 along [0 0 1]. The conductivity mass of grains side by side is their harmonic mean, 4.19 mₑ. The Fermi level lies 0.165 eV from the edge, inside the gap, where one parabolic band of free electrons would hold 4.19×10¹⁶ per cm³. The density-of-states mass is therefore (1.00×10¹⁷/4.19×10¹⁶)^(2/3) = 1.79 mₑ.

With four different tenths of the k-points left out of the fit, though never the two at the edges, the conductivity mass is 4.189, 4.192, 4.203 and 4.188. Its largest change, 0.014 mₑ, is taken as the error from the sampling.

For electrons at 300 K, BoltzTraP2 returned these densities and conductivities, with σ/τ in 10¹⁶ S/(m s):

| Fermi level into the band (eV) | Electrons per cm³ | xx | xy | xz | yy | yz | zz |
| --- | --- | --- | --- | --- | --- | --- | --- |
| −0.170 | 1.26×10¹⁶ | 0.0811 | 0.0001 | 0.0000 | 0.0605 | −0.0001 | 0.0000 |
| −0.150 | 2.73×10¹⁶ | 0.1756 | 0.0002 | 0.0001 | 0.1310 | −0.0001 | 0.0000 |
| −0.130 | 5.92×10¹⁶ | 0.3800 | 0.0005 | 0.0002 | 0.2835 | −0.0003 | 0.0000 |
| −0.110 | 1.28×10¹⁷ | 0.8206 | 0.0010 | 0.0004 | 0.6121 | −0.0007 | 0.0000 |
| −0.090 | 2.75×10¹⁷ | 1.7641 | 0.0021 | 0.0008 | 1.3160 | −0.0014 | 0.0000 |
| −0.070 | 5.85×10¹⁷ | 3.7570 | 0.0043 | 0.0017 | 2.8035 | −0.0030 | 0.0000 |
| −0.050 | 1.22×10¹⁸ | 7.8513 | 0.0087 | 0.0036 | 5.8618 | −0.0063 | 0.0000 |
| −0.030 | 2.48×10¹⁸ | 15.8278 | 0.0162 | 0.0072 | 11.8286 | −0.0127 | 0.0000 |
| −0.010 | 4.71×10¹⁸ | 30.0269 | 0.0267 | 0.0136 | 22.4740 | −0.0242 | 0.0001 |
| +0.010 | 8.26×10¹⁸ | 52.2640 | 0.0381 | 0.0237 | 39.1951 | −0.0421 | 0.0001 |
| +0.030 | 1.31×10¹⁹ | 82.4218 | 0.0502 | 0.0374 | 61.9574 | −0.0666 | 0.0001 |
| +0.050 | 1.90×10¹⁹ | 118.4750 | 0.0646 | 0.0537 | 89.3361 | −0.0960 | 0.0001 |
| +0.070 | 2.57×10¹⁹ | 157.9300 | 0.0824 | 0.0716 | 119.6050 | −0.1286 | 0.0002 |
| +0.090 | 3.27×10¹⁹ | 198.9360 | 0.1110 | 0.0902 | 151.5040 | −0.1628 | 0.0002 |
| +0.110 | 4.00×10¹⁹ | 240.3990 | 0.1459 | 0.1090 | 184.2710 | −0.1981 | 0.0003 |
| +0.130 | 4.75×10¹⁹ | 281.7070 | 0.1468 | 0.1278 | 217.4440 | −0.2337 | 0.0003 |

Between those rows, the 1.0×10¹⁷ electrons per cm³ of a net doping of 10¹⁷ have this σ/τ, in the same unit:

```
    0.6424     0.0008     0.0003
    0.0008     0.4791    -0.0005
    0.0003    -0.0005     0.0000
```

Dividing by ne²/mₑ = 0.2818, also in that unit, gives 1/m in 1/mₑ:

```
    2.280     0.003     0.001
    0.003     1.700    -0.002
    0.001    -0.002     0.000
```

Its principal masses are 0.44 along [1 0 0], 0.59 along [0 1 0] and over 30 along [0 0 1]. The conductivity mass of grains side by side is their harmonic mean, 0.754 mₑ. The Fermi level lies 0.116 eV from the edge, inside the gap, where one parabolic band of free electrons would hold 2.77×10¹⁷ per cm³. The density-of-states mass is therefore (1.00×10¹⁷/2.77×10¹⁷)^(2/3) = 0.507 mₑ.

With four different tenths of the k-points left out of the fit, though never the two at the edges, the conductivity mass is 0.7540, 0.7539, 0.7525 and 0.7539. Its largest change, 0.0013 mₑ, is taken as the error from the sampling. BoltzTraP2's four fits and sums, for both carriers, took 64 s on 4 CPUs (AMD EPYC).

Hotter carriers reach further from the edge, where a band is no longer a parabola and other valleys begin:

| Carriers | T (K) | Lightest | Middle | Heaviest | Conductivity mass | Density-of-states mass |
| --- | --- | --- | --- | --- | --- | --- |
| holes | 300 | 2.02 | 4.52 | over 30 | 4.19 | 1.79 |
| holes | 600 | 3.56 | 7.13 | over 30 | 7.12 | 2.29 |
| holes | 900 | 5.14 | 11.2 | over 30 | 10.6 | 2.82 |
| electrons | 300 | 0.439 | 0.588 | over 30 | 0.754 | 0.507 |
| electrons | 600 | 0.458 | 0.603 | over 30 | 0.781 | 0.408 |
| electrons | 900 | 0.473 | 0.612 | over 30 | 0.801 | 0.361 |

### The undoped crystal

A band holds carriers as N = 2(m kT/2πħ²)^(3/2) levels at its edge would, with m the density-of-states mass above. Heat then excites nᵢ = √(N_c N_v) exp(−E_g/2kT) of each kind. The gap is 1.619 + 2.993 = 4.612 eV, with the correction from the dielectric-dependent hybrid of r²SCAN, and is kept at its value for atoms at rest. Hybrids differ in how much exact exchange they mix in, and so in the gap. In the calculation of this polymorph's optics, HSE06 widens it by 2.800 − 1.575 = 1.225 eV. That would multiply nᵢ at 300 K by exp((2.993 − 1.225) eV/2kT), which is about 7.1×10¹⁴, and shows how uncertain nᵢ is.

| T (K) | N_c (per cm³) | N_v (per cm³) | E_g/2kT | nᵢ (per cm³) | Fermi level above the valence top (eV) |
| --- | --- | --- | --- | --- | --- |
| 300 | 9.05×10¹⁸ | 5.99×10¹⁹ | 89.19 | 4.29×10⁻²⁰ | 2.330 |
| 600 | 1.85×10¹⁹ | 2.45×10²⁰ | 44.60 | 2.89 | 2.373 |
| 900 | 2.83×10¹⁹ | 6.16×10²⁰ | 29.73 | 1.62×10⁷ | 2.425 |

### The Hall effect

With one kind of carrier alone, a Hall measurement gives n/r in place of the carriers' density n. With one time between collisions, the factor r is 1 for a single parabolic band, and departs from it where bands are warped or where light and heavy carriers conduct together. The sums were taken on a mesh of 125×125×9. For each carrier, S is the sum of v²(−∂f/∂E) along an axis, in 1/mₑ, and A is that of the slopes times the band's curvature in the plane of two axes, in 1/mₑ². For a field along axis 3, r₃ = A₁₂/(S₁S₂), and likewise for the others. None is given where the carriers would have to move along an axis with a mass over 3, since they would hop. A time that changes with energy would raise r. The fit and these sums took 29 s on 16 CPUs (AMD EPYC).

For electrons, axes 1, 2 and 3 lie along [−1 0 0], [0 1 0] and [0 0 1].

| T (K) | Per cm³ | S₁ | S₂ | S₃ | A₂₃ | A₁₃ | A₁₂ | r₃ |
| --- | --- | --- | --- | --- | --- | --- | --- | --- |
| 300 | 10¹⁷ | 2.280 | 1.703 | 4.426×10⁻⁶ | 1.087×10⁻⁵ | 1.437×10⁻⁵ | 3.885 | 1.00 |
| 300 | 10¹⁹ | 2.245 | 1.684 | 1.283×10⁻⁶ | 3.373×10⁻⁶ | 4.512×10⁻⁶ | 3.782 | 1.00 |
| 300 | 10²⁰ | 1.958 | 1.583 | 2.768×10⁻⁹ | −6.283×10⁻⁹ | −1.220×10⁻⁸ | 3.101 | 1.00 |
| 600 | 10¹⁷ | 2.185 | 1.660 | 1.247×10⁻⁶ | 3.153×10⁻⁶ | 4.189×10⁻⁶ | 3.632 | 1.00 |
| 600 | 10¹⁹ | 2.159 | 1.649 | 6.357×10⁻⁷ | 1.648×10⁻⁶ | 2.200×10⁻⁶ | 3.565 | 1.00 |
| 600 | 10²⁰ | 1.950 | 1.583 | 5.100×10⁻⁹ | 6.169×10⁻⁹ | 5.020×10⁻⁹ | 3.090 | 1.00 |
| 900 | 10¹⁷ | 2.114 | 1.634 | 5.751×10⁻⁷ | 1.470×10⁻⁶ | 1.957×10⁻⁶ | 3.462 | 1.00 |
| 900 | 10¹⁹ | 2.094 | 1.627 | 3.623×10⁻⁷ | 9.369×10⁻⁷ | 1.250×10⁻⁶ | 3.414 | 1.00 |
| 900 | 10²⁰ | 1.935 | 1.580 | 1.030×10⁻⁸ | 2.067×10⁻⁸ | 2.220×10⁻⁸ | 3.064 | 1.00 |

### Limits

A mass's error bar is its largest change when a tenth of the k-points is left out of the fit. That covers the sampling alone, and not the functional or the model. Along [0 0 1] the electrons' mass is over 3, so their motion that way would be by hopping, and band transport's values along it aren't to be believed. Spin–orbit coupling is left out of S7, though heavy elements make up much of a band edge in the run that relaxed the cell, so that side's mass is uncertain. No Boltzmann mobility is given for holes. The holes' conductivity mass is over 3 electron masses, so they would go only about an atomic spacing between collisions, and band transport doesn't describe them. No Boltzmann mobility is given for electrons. It would need the static permittivity and the elastic constants of this cell from DFT. Whether the crystal can be doped is a question for its defects.

## Thermoelectric transport in HgXe2F6 (S7)

The bands are VASP's, in r²SCAN, with a Hubbard U where the polymorph has one.

The values are those of state S7, which stands for the polymorph. The bands, and any rates of scattering, are those of the calculation of the carriers.

### From the bands alone

The Seebeck coefficient S is the mean entropy that a carrier takes with it, over its charge. It depends on how the time between collisions changes with energy, and not on its size, so with few carriers, all of one kind, the bands nearly settle it. Rigid bands are filled to each doping. Two simple models show how much it hangs on the scattering: one time for all carriers, and a rate in proportion to the density of states, as sound waves give. σ/τ is the conductivity for each second of that one time. A mean S is tr(σS)/tr σ, in which each direction counts by its conductivity, so off-diagonal terms can put it outside the three entries shown. The second model's rate can turn the sign of S, which is that model's doing and no prediction. Where heat excites about as many carriers as the doping gives, electrons and holes cancel in S, which then hangs on the gap and on the ratio of their times.

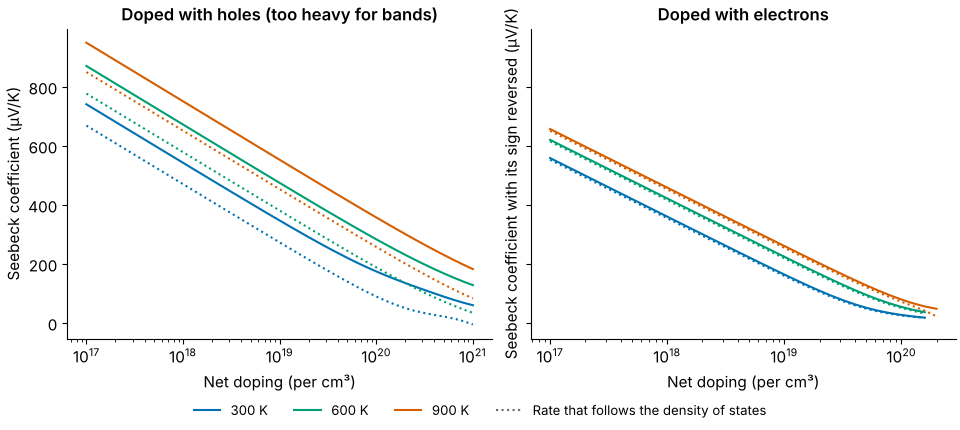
The Seebeck coefficient of HgXe2F6 (S7) from its bands alone, for grains side by side. Solid lines give every carrier the same time between collisions, and dotted ones a rate of scattering in proportion to the density of states. Where the carriers are too heavy for bands, the values are only formal.

With holes, which are too heavy for band transport, so that these are formal values, BoltzTraP2's sums give the following, with S in μV/K:

| T (K) | Net doping per cm³ | Fermi level into the band (eV) | S xx | S yy | S zz | Mean S | Mean S in the second model | σ/τ (S/(m s)) |
| --- | --- | --- | --- | --- | --- | --- | --- | --- |
| 300 | 10¹⁷ | −0.165 | +728 | +769 | +1002 | +741 | +669 | 6.73×10¹⁴ |
| 300 | 3×10¹⁷ | −0.137 | +634 | +675 | +907 | +646 | +574 | 2.02×10¹⁵ |
| 300 | 10¹⁸ | −0.106 | +530 | +571 | +804 | +543 | +471 | 6.72×10¹⁵ |
| 300 | 3×10¹⁸ | −0.077 | +436 | +477 | +710 | +449 | +376 | 2.01×10¹⁶ |
| 300 | 10¹⁹ | −0.045 | +335 | +374 | +609 | +347 | +273 | 6.60×10¹⁶ |
| 300 | 3×10¹⁹ | −0.013 | +248 | +283 | +523 | +259 | +182 | 1.91×10¹⁷ |
| 300 | 10²⁰ | +0.026 | +168 | +187 | +454 | +175 | +90 | 5.72×10¹⁷ |
| 300 | 3×10²⁰ | +0.072 | +121 | +104 | +443 | +115 | +35 | 1.42×10¹⁸ |
| 300 | 10²¹ | +0.142 | +72 | +34 | +306 | +60 | −5 | 3.27×10¹⁸ |
| 600 | 10¹⁷ | −0.404 | +875 | +863 | +1275 | +871 | +777 | 3.96×10¹⁴ |
| 600 | 3×10¹⁷ | −0.347 | +780 | +769 | +1180 | +776 | +683 | 1.19×10¹⁵ |
| 600 | 10¹⁸ | −0.284 | +676 | +665 | +1076 | +672 | +579 | 3.96×10¹⁵ |
| 600 | 3×10¹⁸ | −0.228 | +582 | +570 | +981 | +578 | +484 | 1.19×10¹⁶ |
| 600 | 10¹⁹ | −0.165 | +479 | +467 | +877 | +475 | +381 | 3.93×10¹⁶ |
| 600 | 3×10¹⁹ | −0.107 | +386 | +373 | +781 | +382 | +288 | 1.16×10¹⁷ |
| 600 | 10²⁰ | −0.042 | +290 | +272 | +674 | +284 | +189 | 3.71×10¹⁷ |
| 600 | 3×10²⁰ | +0.024 | +210 | +185 | +570 | +202 | +106 | 1.00×10¹⁸ |
| 600 | 10²¹ | +0.108 | +137 | +108 | +444 | +128 | +34 | 2.59×10¹⁸ |
| 900 | 10¹⁷ | −0.677 | +956 | +936 | +1296 | +950 | +850 | 2.67×10¹⁴ |
| 900 | 3×10¹⁷ | −0.592 | +861 | +842 | +1201 | +855 | +755 | 8.01×10¹⁴ |
| 900 | 10¹⁸ | −0.498 | +757 | +738 | +1097 | +751 | +652 | 2.67×10¹⁵ |
| 900 | 3×10¹⁸ | −0.413 | +663 | +643 | +1003 | +657 | +557 | 8.01×10¹⁵ |
| 900 | 10¹⁹ | −0.319 | +559 | +540 | +899 | +553 | +454 | 2.66×10¹⁶ |
| 900 | 3×10¹⁹ | −0.234 | +465 | +446 | +804 | +459 | +360 | 7.94×10¹⁶ |
| 900 | 10²⁰ | −0.138 | +364 | +344 | +698 | +358 | +258 | 2.59×10¹⁷ |
| 900 | 3×10²⁰ | −0.048 | +276 | +255 | +600 | +269 | +169 | 7.36×10¹⁷ |
| 900 | 10²¹ | +0.060 | +188 | +169 | +484 | +183 | +83 | 2.11×10¹⁸ |

With four different tenths of the k-points left out of the fit, the mean S at 300 K and 10¹⁹ holes per cm³ is +347.4, +347.5, +346.1 and +347.4.

With electrons, BoltzTraP2's sums give the following, with S in μV/K:

| T (K) | Net doping per cm³ | Fermi level into the band (eV) | S xx | S yy | S zz | Mean S | Mean S in the second model | σ/τ (S/(m s)) |
| --- | --- | --- | --- | --- | --- | --- | --- | --- |
| 300 | 10¹⁷ | −0.116 | −558 | −560 | −410 | −559 | −553 | 3.74×10¹⁵ |
| 300 | 3×10¹⁷ | −0.088 | −464 | −465 | −314 | −464 | −458 | 1.12×10¹⁶ |
| 300 | 10¹⁸ | −0.056 | −360 | −362 | −208 | −361 | −355 | 3.73×10¹⁶ |
| 300 | 3×10¹⁸ | −0.024 | −266 | −267 | −106 | −266 | −261 | 1.12×10¹⁷ |
| 300 | 10¹⁹ | +0.018 | −164 | −165 | +27 | −165 | −160 | 3.68×10¹⁷ |
| 300 | 3×10¹⁹ | +0.083 | −80 | −82 | +221 | −81 | −77 | 1.08×10¹⁸ |
| 300 | 10²⁰ | +0.264 | −26 | −29 | −122 | −27 | −26 | 3.33×10¹⁸ |
| 600 | 10¹⁷ | −0.270 | −619 | −622 | −463 | −621 | −615 | 3.61×10¹⁵ |
| 600 | 3×10¹⁷ | −0.213 | −525 | −528 | −368 | −526 | −520 | 1.08×10¹⁶ |
| 600 | 10¹⁸ | −0.150 | −421 | −424 | −262 | −422 | −417 | 3.61×10¹⁶ |
| 600 | 3×10¹⁸ | −0.090 | −326 | −329 | −164 | −328 | −322 | 1.08×10¹⁷ |
| 600 | 10¹⁹ | −0.018 | −223 | −227 | −45 | −225 | −219 | 3.58×10¹⁷ |
| 600 | 3×10¹⁹ | +0.070 | −132 | −136 | +98 | −134 | −129 | 1.05×10¹⁸ |
| 600 | 10²⁰ | +0.263 | −53 | −57 | +103 | −55 | −51 | 3.32×10¹⁸ |
| 900 | 10¹⁷ | −0.438 | −655 | −660 | −496 | −657 | −651 | 3.52×10¹⁵ |
| 900 | 3×10¹⁷ | −0.352 | −561 | −565 | −401 | −563 | −556 | 1.06×10¹⁶ |
| 900 | 10¹⁸ | −0.258 | −457 | −461 | −296 | −459 | −453 | 3.52×10¹⁶ |
| 900 | 3×10¹⁸ | −0.170 | −362 | −367 | −199 | −364 | −358 | 1.05×10¹⁷ |
| 900 | 10¹⁹ | −0.067 | −259 | −264 | −85 | −261 | −255 | 3.50×10¹⁷ |
| 900 | 3×10¹⁹ | +0.048 | −167 | −171 | +38 | −169 | −163 | 1.03×10¹⁸ |
| 900 | 10²⁰ | +0.259 | −78 | −82 | +109 | −80 | −72 | 3.30×10¹⁸ |

With four different tenths of the k-points left out of the fit, the mean S at 300 K and 10¹⁹ electrons per cm³ is −164.6, −164.6, −164.2 and −164.5.

### Limits

The error bar on a Seebeck coefficient from the bands alone is its largest change when a tenth of the k-points is left out of the fit. That covers the sampling alone, and not the functional or the model. Along [0 0 1] the electrons' mass is over 3, so their motion that way would be by hopping, and band transport's values along it aren't to be believed. Spin–orbit coupling is left out of S7, though heavy elements make up much of a band edge in the run that relaxed the cell, so that side's mass is uncertain. No power factor is given for holes. The holes' conductivity mass is over 3 electron masses, so they would go only about an atomic spacing between collisions, and band transport doesn't describe them. No power factor is given for electrons. It would need the static permittivity and the elastic constants of this cell from DFT. The holes are so heavy that they may hop, and the Seebeck coefficient of a band then doesn't apply. The bands are taken as rigid, and as they are at 0 K. Whether the crystal can be doped so far, or survives these temperatures, isn't decided here.
